# Simulated properties of CsRbZn3AuH9, polymorph S34

The nominal charges in CsRbZn3AuH9 are Cs +1, Rb +1, Zn +2, Au +1 and H -1. A structure search gave the polymorphs and their orderings their names. “The learned potential” is the interatomic potential of that search. Our DFT code, like VASP, is a plane-wave DFT code. These logs supplement a report on the compound, whose other calculations supply the inputs that aren't derived here.

S34, an ordered state, as relaxed in r²SCAN+rVV10 with no U, in fractional coordinates:
P1; a 7.029, b 7.819, c 9.357, α 86.9, β 74.4, γ 87.3
Cs 0.209 0.689 0.598
Cs 0.591 0.255 0.526
Rb 0.901 0.214 0.023
Rb 0.900 0.730 0.100
Zn 0.363 0.954 0.853
Zn 0.605 0.706 0.816
Zn 0.349 0.490 0.944
Zn 0.438 0.990 0.270
Zn 0.451 0.453 0.179
Zn 0.195 0.238 0.307
H 0.902 0.368 0.707
H 0.829 0.645 0.456
H 0.940 0.996 0.535
H 0.896 0.575 0.417
H 0.972 0.301 0.667
H 0.862 0.951 0.593
H 0.530 0.866 0.701
H 0.519 0.526 0.764
H 0.145 0.968 0.829
H 0.271 0.078 0.422
H 0.282 0.417 0.359
H 0.656 0.976 0.294
H 0.464 0.166 0.847
H 0.832 0.702 0.809
H 0.139 0.491 0.905
H 0.336 0.778 0.277
H 0.969 0.242 0.315
H 0.661 0.452 0.218
Au 0.405 0.172 0.039
Au 0.395 0.772 0.084
Cs has 13 H at 2.85–3.37 Å; Rb has 7 H at 2.80–3.27 Å; Zn has 2 or 3 H at 1.57–1.83 Å; Au has 1 H at 1.74 Å; H–H contacts of 0.75 Å.
By those neighbours, the Cs polyhedra share edges with one another and form sheets; the Rb polyhedra share edges with one another and form chains; the Zn polyhedra share corners with one another and form isolated groups; no two Au share an anion. All the bonds between cations and anions together form a three-dimensional network.

A calculation below may use another cell or other axes, or relax the structure again.

## Charges and bonding of CsRbZn3AuH9 in polymorph S34

It is one ordered structure, in space group P1.

Bader's analysis divides space at the surfaces across which the electron density has no gradient, so that each nucleus has a basin. The basins were found in the density of all electrons, rebuilt from the projector-augmented waves, with the weights of Yu and Trinkle in critic2. The smooth valence density was then added up in them, since a grid can't resolve the cusps at the nuclei.

The cell has 30 atoms, and these vectors in Å, which fix the axes x, y and z and all fractional coordinates: a₁ = (7.0285, -0.0205, -0.0036); a₂ = (0.3920, 7.8087, -0.0458); a₃ = (2.5165, 0.4346, 9.0015). The density is that of r²SCAN+rVV10 in VASP at 600 eV, on a 4×3×3 mesh of k-points, and is tabulated on a grid of 120×144×160 points.

```
       N       E                     dE             d eps       ncg     rms          rms(c)
DAV:   1    -0.300841141358E+03   -0.30084E+03   -0.10012E+01  7128   0.682E+01    0.312E+01
DAV:   2    -0.299660249131E+03    0.11809E+01   -0.32531E+00  6672   0.453E+01    0.217E+01
DAV:   3    -0.299728196759E+03   -0.67948E-01   -0.22377E+00  7648   0.239E+01    0.383E+00
DAV:   4    -0.299631980755E+03    0.96216E-01   -0.68758E-01  7376   0.208E+01    0.414E+00
DAV:   5    -0.299640548283E+03   -0.85675E-02   -0.15057E-01  7208   0.496E+00    0.139E+00
DAV:   6    -0.299641059449E+03   -0.51117E-03   -0.42742E-02  8008   0.271E+00    0.281E+00
DAV:   7    -0.299641953309E+03   -0.89386E-03   -0.11887E-02  7472   0.879E-01    0.272E+00
DAV:   8    -0.299641926308E+03    0.27001E-04   -0.30617E-03  7696   0.184E+00    0.242E+00
DAV:   9    -0.299642745268E+03   -0.81896E-03   -0.98752E-03  7824   0.125E+00    0.730E-01
DAV:  10    -0.299642372480E+03    0.37279E-03   -0.28547E-03  7672   0.113E+00    0.139E+00
DAV:  11    -0.299641912182E+03    0.46030E-03   -0.75670E-04  7848   0.544E-01    0.114E+00
DAV:  12    -0.299641650586E+03    0.26160E-03   -0.35990E-04  7784   0.249E-01    0.857E-01
DAV:  13    -0.299641339785E+03    0.31080E-03   -0.29910E-04  7128   0.416E-01    0.443E-01
DAV:  14    -0.299641194457E+03    0.14533E-03   -0.31422E-04  7704   0.360E-01    0.159E-01
DAV:  15    -0.299641228132E+03   -0.33675E-04   -0.55086E-05  4936   0.110E-01    0.241E-01
DAV:  16    -0.299641218390E+03    0.97414E-05   -0.77911E-06  2904   0.823E-02    0.296E-01
DAV:  17    -0.299641135072E+03    0.83318E-04   -0.80799E-05  5400   0.240E-01    0.199E-01
DAV:  18    -0.299641121741E+03    0.13331E-04   -0.40866E-05  4672   0.985E-02    0.119E-01
DAV:  19    -0.299641120740E+03    0.10016E-05   -0.14366E-05  3192   0.381E-02
   1 F= -.29964112E+03 E0= -.29964112E+03  d E =-.929394E-31
```

This is critic2's table, with the atoms in order of atomic number. Volumes are in bohr³, each of 0.14818 Å³. The last column has the valence electrons in each basin, and the columns cp, ncp and mult, which label the sites, aren't used. Nor are Pop and Lap, the sums of the whole density and its Laplacian, which the cusps spoil.

```
* Integrated atomic properties
# Integrable properties 1 to 4
# Id   cp   ncp   Name  Z   mult     Volume            Pop             Lap          electrons
  1    1    1      H    1   --   6.30349878E+01  1.00966352E+00 -6.10930579E-02  1.00965796E+00
  2    2    2      H    1   --   7.45309926E+01  1.01536045E+00  1.12706682E+00  1.01537707E+00
  3    3    3      H    1   --   6.11742254E+01  1.00517238E+00  5.90817582E-02  1.00511387E+00
  4    4    4      H    1   --   6.28278080E+01  1.00436792E+00  3.85830561E-01  1.00434583E+00
  5    5    5      H    1   --   7.38127909E+01  1.01020632E+00 -2.89356821E-01  1.01020028E+00
  6    6    6      H    1   --   6.24546364E+01  1.02610536E+00  3.49181487E-02  1.02615155E+00
  7    7    7      H    1   --   7.44547824E+01  1.45120785E+00 -1.43339138E-01  1.45012539E+00
  8    8    8      H    1   --   7.12617832E+01  1.47151560E+00 -1.84337758E-02  1.47041655E+00
  9    9    9      H    1   --   1.01521153E+02  1.46924684E+00 -1.95155494E-01  1.46839018E+00
  10   10   10     H    1   --   7.42937703E+01  1.45125531E+00 -4.48391665E-02  1.45018561E+00
  11   11   11     H    1   --   7.13324121E+01  1.47162107E+00 -1.67803103E-01  1.47052614E+00
  12   12   12     H    1   --   1.01886801E+02  1.46928550E+00 -1.70178069E-01  1.46842693E+00
  13   13   13     H    1   --   6.39708910E+01  1.28969501E+00  6.39449557E-01  1.28925155E+00
  14   14   14     H    1   --   8.65177267E+01  1.44982721E+00 -1.07761087E+01  1.44884486E+00
  15   15   15     H    1   --   8.60105990E+01  1.48858030E+00  6.80851958E-01  1.48773931E+00
  16   16   16     H    1   --   6.40662488E+01  1.28947814E+00  6.91272652E-02  1.28903919E+00
  17   17   17     H    1   --   8.67672201E+01  1.44984027E+00 -5.68976302E-01  1.44886961E+00
  18   18   18     H    1   --   8.60838286E+01  1.48883028E+00  7.36755304E-01  1.48798200E+00
  19   19   19     Zn   30  --   1.08552820E+02  2.81683641E+01  1.52935967E-01  1.14287180E+01
  20   20   20     Zn   30  --   1.13092299E+02  2.81502605E+01  5.49461219E-01  1.14115350E+01
  21   21   21     Zn   30  --   1.10448473E+02  2.96681429E+01 -1.00093586E+00  1.15087266E+01
  22   22   22     Zn   30  --   1.08633924E+02  2.82445318E+01  2.97829696E-01  1.14284254E+01
  23   23   23     Zn   30  --   1.10415508E+02  2.95220588E+01 -2.30570917E-01  1.15086196E+01
  24   24   24     Zn   30  --   1.13194791E+02  2.85664007E+01 -3.67160778E-01  1.14113791E+01
  25   25   25     Rb   37  --   1.99380864E+02  3.60051577E+01 -1.97825655E+00  8.17134739E+00
  26   26   26     Rb   37  --   1.99360777E+02  6.05202136E+01  1.09340491E+01  8.17136249E+00
  27   27   27     Cs   55  --   2.59113564E+02  5.32584384E+01  5.57557292E-01  8.18190775E+00
  28   28   28     Cs   55  --   2.59074341E+02  5.78303284E+01  7.73475684E-01  8.18210092E+00
  29   29   29     Au   79  --   1.94245188E+02  7.65149196E+01  8.51948117E-01  1.96478074E+01
  30   30   30     Au   79  --   1.94310062E+02  7.54565202E+01 -1.83813077E+00  1.96474283E+01
------------------------------------------------------------------------------------------------
  Sum                            3.33582527E+03  5.55216596E+02 -3.12492254E-11  1.64000002E+02
```

critic2 took 9.9 s, reading the grids included, with 16 threads (AMD EPYC).

The basins hold 164.000 of the cell's 164 valence electrons, and fill 494.32 of its 494.32 Å³. An atom's charge is the valence count that the calculation gives it, less the electrons N in its basin. Its radius is that of a sphere of the basin's volume.

| Site | Atoms | Fractional position | Valence | N | Charge (e) | Volume (Å³) | Radius (Å) |
| --- | --- | --- | --- | --- | --- | --- | --- |
| Cs1 | 1 | 0.209 0.689 0.598 | 9 | 8.182 | +0.818 | 38.40 | 2.09 |
| Cs2 | 1 | 0.591 0.255 0.526 | 9 | 8.182 | +0.818 | 38.39 | 2.09 |
| Rb1 | 1 | 0.901 0.214 0.023 | 9 | 8.171 | +0.829 | 29.55 | 1.92 |
| Rb2 | 1 | 0.900 0.730 0.100 | 9 | 8.171 | +0.829 | 29.54 | 1.92 |
| Zn1 | 1 | 0.363 0.954 0.853 | 12 | 11.429 | +0.571 | 16.09 | 1.57 |
| Zn2 | 1 | 0.605 0.706 0.816 | 12 | 11.412 | +0.588 | 16.76 | 1.59 |
| Zn3 | 1 | 0.349 0.490 0.944 | 12 | 11.509 | +0.491 | 16.37 | 1.58 |
| Zn4 | 1 | 0.438 0.990 0.270 | 12 | 11.428 | +0.572 | 16.10 | 1.57 |
| Zn5 | 1 | 0.451 0.453 0.179 | 12 | 11.509 | +0.491 | 16.36 | 1.57 |
| Zn6 | 1 | 0.195 0.238 0.307 | 12 | 11.411 | +0.589 | 16.77 | 1.59 |
| H1 | 1 | 0.902 0.368 0.707 | 1 | 1.010 | -0.010 | 9.34 | 1.31 |
| H2 | 1 | 0.829 0.645 0.456 | 1 | 1.015 | -0.015 | 11.04 | 1.38 |
| H3 | 1 | 0.940 0.996 0.535 | 1 | 1.005 | -0.005 | 9.07 | 1.29 |
| H4 | 1 | 0.896 0.575 0.417 | 1 | 1.004 | -0.004 | 9.31 | 1.31 |
| H5 | 1 | 0.972 0.301 0.667 | 1 | 1.010 | -0.010 | 10.94 | 1.38 |
| H6 | 1 | 0.862 0.951 0.593 | 1 | 1.026 | -0.026 | 9.25 | 1.30 |
| H7 | 1 | 0.530 0.866 0.701 | 1 | 1.450 | -0.450 | 11.03 | 1.38 |
| H8 | 1 | 0.519 0.526 0.764 | 1 | 1.470 | -0.470 | 10.56 | 1.36 |
| H9 | 1 | 0.145 0.968 0.829 | 1 | 1.468 | -0.468 | 15.04 | 1.53 |
| H10 | 1 | 0.271 0.078 0.422 | 1 | 1.450 | -0.450 | 11.01 | 1.38 |
| H11 | 1 | 0.281 0.417 0.359 | 1 | 1.470 | -0.470 | 10.57 | 1.36 |
| H12 | 1 | 0.656 0.976 0.294 | 1 | 1.468 | -0.468 | 15.10 | 1.53 |
| H13 | 1 | 0.464 0.166 0.847 | 1 | 1.289 | -0.289 | 9.48 | 1.31 |
| H14 | 1 | 0.832 0.702 0.809 | 1 | 1.449 | -0.449 | 12.82 | 1.45 |
| H15 | 1 | 0.139 0.491 0.905 | 1 | 1.488 | -0.488 | 12.75 | 1.45 |
| H16 | 1 | 0.336 0.778 0.277 | 1 | 1.289 | -0.289 | 9.49 | 1.31 |
| H17 | 1 | 0.969 0.242 0.315 | 1 | 1.449 | -0.449 | 12.86 | 1.45 |
| H18 | 1 | 0.661 0.452 0.218 | 1 | 1.488 | -0.488 | 12.76 | 1.45 |
| Au1 | 1 | 0.405 0.172 0.039 | 19 | 19.648 | -0.648 | 28.78 | 1.90 |
| Au2 | 1 | 0.395 0.772 0.084 | 19 | 19.647 | -0.647 | 28.79 | 1.90 |

For an error bar the charges were found again in r²SCAN with lighter settings: 500 eV, a 2×2×2 mesh, a grid of 100×108×144 points and no rVV10.

```
* Integrated atomic properties
# Integrable properties 1 to 4
# Id   cp   ncp   Name  Z   mult     Volume            Pop             Lap          electrons
  1    1    1      H    1   --   6.49267052E+01  1.03644113E+00 -3.11664092E-02  1.03627937E+00
  2    2    2      H    1   --   7.52798653E+01  1.02712109E+00 -2.55809456E-02  1.02678180E+00
  3    3    3      H    1   --   6.01128704E+01  9.90742639E-01  1.35349953E-02  9.90269019E-01
  4    4    4      H    1   --   6.25752966E+01  9.92264071E-01  3.63842214E-01  9.91883975E-01
  5    5    5      H    1   --   7.24216726E+01  9.83085688E-01 -5.18859117E-02  9.82544313E-01
  6    6    6      H    1   --   6.26151805E+01  1.03658659E+00  1.09006686E-01  1.03634122E+00
  7    7    7      H    1   --   7.45719847E+01  1.44701040E+00  2.02572702E-02  1.44589104E+00
  8    8    8      H    1   --   7.10483833E+01  1.46929900E+00 -1.38564123E-01  1.46822264E+00
  9    9    9      H    1   --   1.01715592E+02  1.47000336E+00  3.32036152E+00  1.46932229E+00
  10   10   10     H    1   --   7.44074010E+01  1.44701921E+00  1.78629748E-01  1.44590098E+00
  11   11   11     H    1   --   7.11149495E+01  1.46948709E+00  1.01369625E-01  1.46842625E+00
  12   12   12     H    1   --   1.02073511E+02  1.47006148E+00  4.31635854E+00  1.46937094E+00
  13   13   13     H    1   --   6.42183184E+01  1.29667291E+00 -5.36656648E-02  1.29638793E+00
  14   14   14     H    1   --   8.72198150E+01  1.45033283E+00  4.63614241E-01  1.44952864E+00
  15   15   15     H    1   --   8.57116847E+01  1.48586508E+00 -4.24297137E+00  1.48526486E+00
  16   16   16     H    1   --   6.43305796E+01  1.29670591E+00  1.65139615E-01  1.29641391E+00
  17   17   17     H    1   --   8.74777119E+01  1.45044581E+00 -3.15232407E-01  1.44962062E+00
  18   18   18     H    1   --   8.57938662E+01  1.48615787E+00 -2.58314547E+00  1.48558407E+00
  19   19   19     Zn   30  --   1.08164847E+02  3.14976589E+01 -3.40364879E+00  1.14359243E+01
  20   20   20     Zn   30  --   1.13045166E+02  2.80894500E+01  3.03613282E-02  1.14100814E+01
  21   21   21     Zn   30  --   1.09219521E+02  3.60605142E+01  3.85379259E+00  1.14932759E+01
  22   22   22     Zn   30  --   1.08242670E+02  3.20791173E+01 -4.24332679E+00  1.14356633E+01
  23   23   23     Zn   30  --   1.09172995E+02  3.53871495E+01  3.45240590E+00  1.14928781E+01
  24   24   24     Zn   30  --   1.13162764E+02  2.80807625E+01 -8.41850892E-02  1.14098762E+01
  25   25   25     Rb   37  --   1.99440514E+02  3.68836083E+01  1.50504946E-01  8.17108360E+00
  26   26   26     Rb   37  --   1.99423039E+02  3.51400283E+01 -1.03441403E+00  8.17110577E+00
  27   27   27     Cs   55  --   2.59934491E+02  5.29654186E+01  4.48791407E-02  8.18105801E+00
  28   28   28     Cs   55  --   2.59917115E+02  5.20646758E+01 -3.57959662E-02  8.18130765E+00
  29   29   29     Au   79  --   1.94213245E+02  7.25349275E+01 -1.10367579E-01  1.96621527E+01
  30   30   30     Au   79  --   1.94273512E+02  7.36610786E+01 -2.30107802E-01  1.96615652E+01
------------------------------------------------------------------------------------------------
  Sum                            3.33582527E+03  5.37749692E+02 -2.44254894E-11  1.64000006E+02
```

critic2 took 3.8 s, reading the grids included, with 16 threads (Intel(R) Xeon(R) Processor).

Then they were found with those settings in the hybrid HSE06.

```
       N       E                     dE             d eps       ncg     rms          rms(c)
DAV:   1    -0.947289875425E+02   -0.94729E+02   -0.22808E+00  2850   0.418E+01    0.162E+01
DAV:   2    -0.948155962113E+02   -0.86609E-01   -0.96145E-01  2880   0.661E+00    0.167E+01
DAV:   3    -0.948093229735E+02    0.62732E-02   -0.56136E-02  2790   0.405E+00    0.127E+01
DAV:   4    -0.948090695263E+02    0.25345E-03   -0.16080E-02  3045   0.171E+00    0.979E+00
DAV:   5    -0.948091569468E+02   -0.87420E-04   -0.14900E-03  1950   0.423E-01    0.745E+00
DAV:   6    -0.948091402526E+02    0.16694E-04   -0.10572E-03  1560   0.201E-01    0.563E+00
DAV:   7    -0.948091265968E+02    0.13656E-04   -0.21033E-04  1200   0.143E-01    0.426E+00
DAV:   8    -0.948091215654E+02    0.50315E-05   -0.21525E-04  1230   0.141E-01    0.322E+00
DAV:   9    -0.948091276495E+02   -0.60841E-05   -0.16410E-04  1260   0.134E-01    0.244E+00
DAV:  10    -0.948091379425E+02   -0.10293E-04   -0.14427E-04  1260   0.123E-01    0.185E+00
DAV:  11    -0.948091477475E+02   -0.98051E-05   -0.95050E-05  1200   0.121E-01    0.141E+00
DAV:  12    -0.948091565783E+02   -0.88308E-05   -0.80248E-05  1200   0.109E-01    0.108E+00
DAV:  13    -0.948091643750E+02   -0.77966E-05   -0.61679E-05  1200   0.965E-02    0.825E-01
DAV:  14    -0.948091704957E+02   -0.61207E-05   -0.48095E-05  1155   0.935E-02
   1 F= -.94809170E+02 E0= -.94809170E+02  d E =-.179993E-36
```

```
* Integrated atomic properties
# Integrable properties 1 to 4
# Id   cp   ncp   Name  Z   mult     Volume            Pop             Lap          electrons
  1    1    1      H    1   --   6.49584628E+01  1.03489828E+00 -4.53060862E-02  1.03518347E+00
  2    2    2      H    1   --   7.55769193E+01  1.02652380E+00 -1.48863216E-02  1.02680525E+00
  3    3    3      H    1   --   6.02610725E+01  9.91092545E-01  1.50336166E-02  9.91105080E-01
  4    4    4      H    1   --   6.26789106E+01  9.92169903E-01  3.50084713E-01  9.92238593E-01
  5    5    5      H    1   --   7.27770421E+01  9.83905158E-01 -2.95622826E-02  9.83964390E-01
  6    6    6      H    1   --   6.26887169E+01  1.03523384E+00  1.13022602E-01  1.03548647E+00
  7    7    7      H    1   --   7.50144578E+01  1.44963370E+00  1.20822667E-02  1.44858795E+00
  8    8    8      H    1   --   7.14889408E+01  1.47212439E+00 -7.07333853E-02  1.47099019E+00
  9    9    9      H    1   --   1.02332790E+02  1.47545685E+00  3.26281661E+00  1.47453311E+00
  10   10   10     H    1   --   7.48535975E+01  1.44966885E+00  1.68452985E-01  1.44862125E+00
  11   11   11     H    1   --   7.15549453E+01  1.47228184E+00  1.38943022E-01  1.47115784E+00
  12   12   12     H    1   --   1.02693324E+02  1.47550857E+00  4.23675622E+00  1.47458406E+00
  13   13   13     H    1   --   6.45683834E+01  1.29654128E+00 -4.08542393E-02  1.29612594E+00
  14   14   14     H    1   --   8.79238949E+01  1.45601397E+00  4.78526424E-01  1.45498981E+00
  15   15   15     H    1   --   8.60931456E+01  1.49012252E+00 -4.52344263E+00  1.48908624E+00
  16   16   16     H    1   --   6.46810366E+01  1.29655801E+00  1.26454755E-01  1.29614167E+00
  17   17   17     H    1   --   8.81833740E+01  1.45611521E+00 -3.60707354E-01  1.45508045E+00
  18   18   18     H    1   --   8.61747885E+01  1.49041672E+00 -2.85625281E+00  1.48939711E+00
  19   19   19     Zn   30  --   1.06940306E+02  3.14835953E+01 -3.37694187E+00  1.14220014E+01
  20   20   20     Zn   30  --   1.11520438E+02  2.80748771E+01  2.25195570E-02  1.13958282E+01
  21   21   21     Zn   30  --   1.08203448E+02  3.60458141E+01  4.07214323E+00  1.14786145E+01
  22   22   22     Zn   30  --   1.07013208E+02  3.20649676E+01 -4.19444909E+00  1.14216775E+01
  23   23   23     Zn   30  --   1.08161301E+02  3.53725386E+01  3.71792016E+00  1.14783149E+01
  24   24   24     Zn   30  --   1.11632583E+02  2.80661712E+01 -1.02326051E-01  1.13956091E+01
  25   25   25     Rb   37  --   1.99668997E+02  3.68882568E+01  3.15647988E-01  8.17406844E+00
  26   26   26     Rb   37  --   1.99650255E+02  3.51446607E+01 -8.43752000E-01  8.17409281E+00
  27   27   27     Cs   55  --   2.59348135E+02  5.29674872E+01  1.30671201E-02  8.18402011E+00
  28   28   28     Cs   55  --   2.59330259E+02  5.20666940E+01 -5.58820983E-02  8.18427732E+00
  29   29   29     Au   79  --   1.94897795E+02  7.25518927E+01 -1.97280934E-01  1.96789732E+01
  30   30   30     Au   79  --   1.94954737E+02  7.36780851E+01 -3.31094118E-01  1.96784497E+01
------------------------------------------------------------------------------------------------
  Sum                            3.33582527E+03  5.37749306E+02 -2.43948195E-11  1.64000006E+02
```

The error bar is the root of the sum of the squares of the two changes in each element's mean. It covers the settings and the choice between these two functionals, and not the choice of how to divide space.

| Element | First run (e) | Lighter settings (e) | HSE06 (e) | ± |
| --- | --- | --- | --- | --- |
| Cs | +0.818 | +0.819 | +0.816 | 0.003 |
| Rb | +0.829 | +0.829 | +0.826 | 0.003 |
| Zn | +0.550 | +0.554 | +0.568 | 0.015 |
| H | -0.294 | -0.294 | -0.296 | 0.002 |
| Au | -0.648 | -0.662 | -0.679 | 0.022 |

Hirshfeld's rule divides space otherwise. It shares the density at each point among the atoms in proportion to their free, neutral densities, and usually gives smaller charges. Here it was applied to the smooth valence density of the first run.

```
* Integrated atomic properties
# Integrable properties 1 to 4
# Id   cp   ncp   Name  Z   mult     Volume            Pop             Lap          electrons
  1    1    1      H    1   --   6.30526450E+01  9.96560169E-01 -1.29009480E-02  9.96188036E-01
  2    2    2      H    1   --   6.75672325E+01  9.87579003E-01 -4.17456702E-02  9.87294822E-01
  3    3    3      H    1   --   6.07247405E+01  1.01472055E+00  2.17034937E-03  1.01424425E+00
  4    4    4      H    1   --   6.31512734E+01  9.96534853E-01 -1.25384519E-02  9.96174360E-01
  5    5    5      H    1   --   6.72602353E+01  9.87761696E-01 -4.14758132E-02  9.87481645E-01
  6    6    6      H    1   --   6.07780998E+01  1.01459156E+00  2.28565741E-03  1.01410978E+00
  7    7    7      H    1   --   4.72093072E+01  1.13876990E+00  2.77525066E-01  1.13269530E+00
  8    8    8      H    1   --   4.54044265E+01  1.15150619E+00  2.92164799E-01  1.14526461E+00
  9    9    9      H    1   --   5.91726202E+01  1.17444022E+00  1.76387296E-01  1.16954962E+00
  10   10   10     H    1   --   4.71246284E+01  1.13876971E+00  2.78493564E-01  1.13270013E+00
  11   11   11     H    1   --   4.54376590E+01  1.15161353E+00  2.92719809E-01  1.14537852E+00
  12   12   12     H    1   --   5.93035387E+01  1.17445309E+00  1.76850155E-01  1.16956241E+00
  13   13   13     H    1   --   4.43867105E+01  1.12384802E+00  4.93690866E-01  1.11754051E+00
  14   14   14     H    1   --   5.38559744E+01  1.17420620E+00  2.28275696E-01  1.16880317E+00
  15   15   15     H    1   --   5.29314565E+01  1.18851051E+00  1.87214228E-01  1.18351084E+00
  16   16   16     H    1   --   4.44247075E+01  1.12387059E+00  4.93737750E-01  1.11756164E+00
  17   17   17     H    1   --   5.39459626E+01  1.17422423E+00  2.29373067E-01  1.16883132E+00
  18   18   18     H    1   --   5.29547408E+01  1.18862437E+00  1.87011687E-01  1.18362244E+00
  19   19   19     Zn   30  --   1.34769059E+02  2.86382143E+01 -6.20563316E-01  1.19078897E+01
  20   20   20     Zn   30  --   1.38183413E+02  2.86019872E+01 -8.32144602E-01  1.18733412E+01
  21   21   21     Zn   30  --   1.30813199E+02  3.00711051E+01 -4.24370105E-01  1.19189746E+01
  22   22   22     Zn   30  --   1.34870488E+02  2.87144082E+01 -6.20376090E-01  1.19076326E+01
  23   23   23     Zn   30  --   1.30800469E+02  2.99252866E+01 -4.21123593E-01  1.19191246E+01
  24   24   24     Zn   30  --   1.38296423E+02  2.90183443E+01 -8.37765501E-01  1.18734029E+01
  25   25   25     Rb   37  --   2.78164513E+02  3.65576618E+01  1.00470086E+00  8.72054981E+00
  26   26   26     Rb   37  --   2.78269225E+02  6.10726648E+01  9.77421821E-01  8.72051145E+00
  27   27   27     Cs   55  --   3.35446593E+02  5.37520880E+01  8.63167729E-01  8.67598917E+00
  28   28   28     Cs   55  --   3.35386572E+02  5.83239978E+01  8.60461512E-01  8.67620314E+00
  29   29   29     Au   79  --   1.56044675E+02  7.58491575E+01 -1.58118217E+00  1.89879549E+01
  30   30   30     Au   79  --   1.56094679E+02  7.47910960E+01 -1.57746565E+00  1.89879142E+01
------------------------------------------------------------------------------------------------
  Sum                            3.33582527E+03  5.55216596E+02  4.84242202E-10  1.64000002E+02
```

critic2 took 21.6 s, reading the grids included, with 16 threads (AMD EPYC).

| Element | Valence | Mean N | Hirshfeld charge (e) | Bader charge (e) |
| --- | --- | --- | --- | --- |
| Cs | 9 | 8.676 | +0.324 | +0.818 |
| Rb | 9 | 8.720 | +0.280 | +0.829 |
| Zn | 12 | 11.900 | +0.100 | +0.550 |
| H | 1 | 1.102 | -0.102 | -0.294 |
| Au | 19 | 18.988 | +0.012 | -0.648 |

The nominal charges are oxidation states that were assumed with the composition, and not calculated, so they need not be this structure's. Against them the mean Bader charges are Cs +0.82 for +1 (82%), Rb +0.83 for +1 (83%), Zn +0.55 for +2 (28%), H -0.29 for -1 (29%) and Au -0.65 for +1 (the opposite sign).

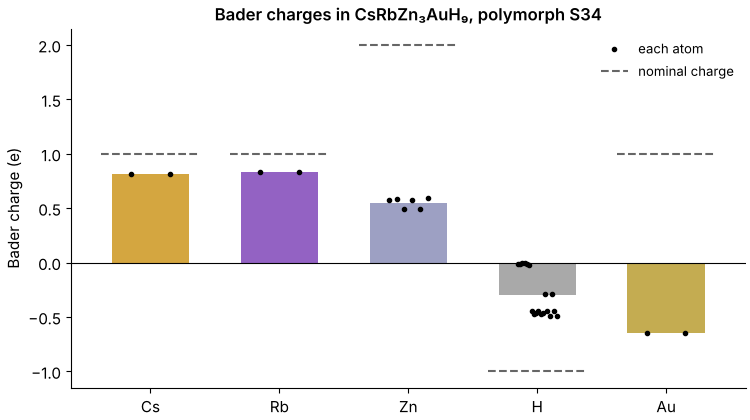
The Bader charge of each atom (dots) and each element's mean (bars), with the assumed nominal charges (dashed).

Neighbours are pairs with no third atom in the sphere that they span, and within 1.2 times either atom's nearest distance, with each distance scaled by the two covalent radii. A contact with under a fifth of the density of the densest one between the same elements is left out, as is one whose line dips twice. Along each pair's straight line the density of all electrons was interpolated, and its least value found. That lies close to the bond critical point of an unbent bond. It is low where closed shells touch, and higher where electrons are shared. Its place divides the distance into two radii.

| Pair | Distance (Å) | In the cell | Least density (e/Å³) | First radius (Å) | Second radius (Å) |
| --- | --- | --- | --- | --- | --- |
| H2–H4 | 0.750 | 1 | 1.817 | 0.38 | 0.38 |
| H1–H5 | 0.751 | 1 | 1.813 | 0.38 | 0.38 |
| H3–H6 | 0.751 | 1 | 1.820 | 0.38 | 0.38 |
| H13–Au1 | 1.740 | 1 | 0.737 | 0.57 | 1.17 |
| H16–Au2 | 1.740 | 1 | 0.738 | 0.57 | 1.17 |
| Zn2–H14 | 1.571 | 1 | 0.729 | 0.97 | 0.60 |
| Zn6–H17 | 1.571 | 1 | 0.729 | 0.97 | 0.60 |
| Zn1–H9 | 1.601 | 1 | 0.688 | 0.99 | 0.61 |
| Zn4–H12 | 1.601 | 1 | 0.687 | 0.98 | 0.62 |
| Zn3–H15 | 1.609 | 1 | 0.674 | 0.98 | 0.63 |
| Zn5–H18 | 1.610 | 1 | 0.673 | 0.98 | 0.63 |
| Zn2–H8 | 1.699 | 1 | 0.551 | 1.02 | 0.68 |
| Zn6–H11 | 1.699 | 1 | 0.551 | 1.04 | 0.66 |
| Zn1–H7 | 1.734 | 1 | 0.519 | 1.04 | 0.69 |
| Zn4–H10 | 1.734 | 1 | 0.519 | 1.04 | 0.69 |
| Zn2–H7 | 1.765 | 1 | 0.483 | 1.06 | 0.71 |
| Zn6–H10 | 1.765 | 1 | 0.483 | 1.06 | 0.71 |
| Zn3–H8 | 1.797 | 1 | 0.451 | 1.06 | 0.74 |
| Zn5–H11 | 1.798 | 1 | 0.450 | 1.06 | 0.74 |
| Zn1–H13 | 1.825 | 1 | 0.434 | 1.08 | 0.75 |
| Zn4–H16 | 1.825 | 1 | 0.433 | 1.08 | 0.75 |
| Zn1–Au2 | 2.580 | 1 | 0.366 | 1.16 | 1.42 |
| Zn4–Au1 | 2.580 | 1 | 0.366 | 1.16 | 1.42 |
| Zn2–Au2 | 2.611 | 1 | 0.360 | 1.15 | 1.46 |
| Zn6–Au1 | 2.612 | 1 | 0.360 | 1.15 | 1.46 |
| Zn5–Au2 | 2.650 | 1 | 0.324 | 1.17 | 1.48 |
| Zn3–Au1 | 2.651 | 1 | 0.323 | 1.17 | 1.48 |
| Zn5–Au1 | 2.697 | 1 | 0.311 | 1.19 | 1.51 |
| Zn3–Au2 | 2.700 | 1 | 0.309 | 1.19 | 1.51 |
| Zn3–Zn5 | 2.497 | 1 | 0.310 | 1.25 | 1.25 |
| Au1–Au2 | 3.132 | 1 | 0.227 | 1.57 | 1.57 |
| Rb1–H15 | 2.796 | 1 | 0.078 | 1.62 | 1.17 |
| Rb2–H18 | 2.797 | 1 | 0.078 | 1.62 | 1.17 |
| Rb1–H18 | 2.842 | 1 | 0.075 | 1.62 | 1.22 |
| Rb2–H15 | 2.843 | 1 | 0.075 | 1.62 | 1.22 |
| Rb1–H9 | 2.884 | 1 | 0.068 | 1.64 | 1.24 |
| Rb2–H12 | 2.886 | 1 | 0.067 | 1.65 | 1.24 |
| Rb2–H14 | 2.916 | 1 | 0.061 | 1.66 | 1.25 |
| Rb1–H17 | 2.918 | 1 | 0.060 | 1.66 | 1.25 |
| Rb1–H1 | 3.128 | 1 | 0.030 | 1.81 | 1.31 |
| Rb2–H4 | 3.130 | 1 | 0.030 | 1.82 | 1.31 |
| Rb2–Au2 | 3.475 | 1 | 0.068 | 1.67 | 1.81 |
| Rb1–Au1 | 3.476 | 1 | 0.068 | 1.67 | 1.81 |
| Rb1–Au1 | 3.588 | 1 | 0.054 | 1.69 | 1.90 |
| Rb2–Au2 | 3.590 | 1 | 0.054 | 1.69 | 1.90 |
| Cs1–H14 | 2.850 | 1 | 0.088 | 1.74 | 1.11 |
| Cs2–H17 | 2.850 | 1 | 0.088 | 1.74 | 1.11 |
| Cs1–H16 | 2.950 | 1 | 0.073 | 1.80 | 1.15 |
| Cs2–H13 | 2.950 | 1 | 0.073 | 1.80 | 1.15 |
| Cs2–H10 | 3.088 | 1 | 0.065 | 1.82 | 1.27 |
| Cs2–H8 | 3.088 | 1 | 0.059 | 1.85 | 1.24 |
| Cs1–H11 | 3.089 | 1 | 0.059 | 1.85 | 1.24 |
| Cs1–H7 | 3.090 | 1 | 0.065 | 1.82 | 1.27 |
| Cs2–H12 | 3.094 | 1 | 0.066 | 1.83 | 1.27 |
| Cs1–H9 | 3.095 | 1 | 0.066 | 1.83 | 1.27 |
| Cs1–H15 | 3.114 | 1 | 0.062 | 1.84 | 1.28 |
| Cs2–H18 | 3.117 | 1 | 0.062 | 1.84 | 1.28 |
| Cs1–H3 | 3.119 | 1 | 0.051 | 1.87 | 1.25 |
| Cs1–H6 | 3.120 | 1 | 0.051 | 1.87 | 1.25 |
| Cs2–H6 | 3.120 | 1 | 0.051 | 1.87 | 1.25 |
| Cs2–H3 | 3.120 | 1 | 0.051 | 1.87 | 1.25 |
| Cs2–H11 | 3.182 | 1 | 0.057 | 1.88 | 1.30 |
| Cs1–H8 | 3.183 | 1 | 0.057 | 1.88 | 1.31 |
| Cs2–H1 | 3.281 | 1 | 0.036 | 1.97 | 1.31 |
| Cs1–H4 | 3.292 | 1 | 0.035 | 1.94 | 1.35 |
| Cs2–H4 | 3.308 | 1 | 0.030 | 1.98 | 1.32 |
| Cs1–H2 | 3.320 | 1 | 0.035 | 1.96 | 1.36 |
| Cs1–H1 | 3.320 | 1 | 0.030 | 1.99 | 1.33 |
| Cs2–H5 | 3.330 | 1 | 0.035 | 1.96 | 1.37 |
| Cs1–H10 | 3.368 | 1 | 0.040 | 1.95 | 1.41 |
| Cs2–H7 | 3.369 | 1 | 0.040 | 1.95 | 1.41 |
| Cs1–Cs2 | 4.192 | 1 | 0.023 | 2.10 | 2.10 |
| Rb1–Rb2 | 3.818 | 1 | 0.021 | 1.91 | 1.91 |

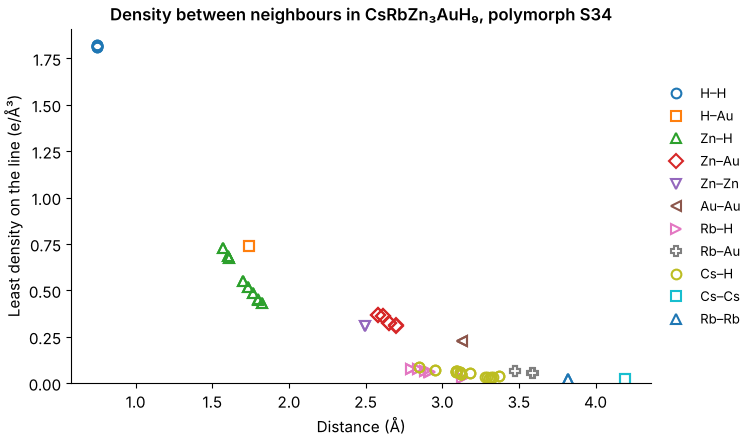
The least electron density on the straight line between each pair of neighbours, against their distance.

This is the density in e/Å³ along the densest contact of each pair of elements, against the share of the way from the first atom to the second.

| Share | H–H, 0.75 Å | H–Au, 1.74 Å | Zn–H, 1.57 Å | Zn–Au, 2.58 Å | Zn–Zn, 2.50 Å | Au–Au, 3.13 Å | Rb–H, 2.80 Å | Rb–Au, 3.48 Å | Cs–H, 2.85 Å | Cs–Cs, 4.19 Å | Rb–Rb, 3.82 Å |
| --- | --- | --- | --- | --- | --- | --- | --- | --- | --- | --- | --- |
| 0.15 | 2.36 | 1.19 | 58.8 | 21.2 | 23.4 | 15.1 | 10.4 | 4.21 | 21.4 | 3.72 | 3.23 |
| 0.20 | 2.19 | 0.969 | 37.8 | 6.75 | 7.8 | 5.97 | 3.43 | 2.06 | 5.86 | 1.4 | 1.62 |
| 0.25 | 2.06 | 0.825 | 20.2 | 2.29 | 2.7 | 2.38 | 2.02 | 1.07 | 2.28 | 0.696 | 0.761 |
| 0.30 | 1.97 | 0.748 | 10 | 0.959 | 1.12 | 1.04 | 1.2 | 0.51 | 1.3 | 0.321 | 0.324 |
| 0.35 | 1.9 | 0.747 | 4.98 | 0.534 | 0.593 | 0.53 | 0.668 | 0.234 | 0.808 | 0.14 | 0.134 |
| 0.40 | 1.85 | 0.839 | 2.62 | 0.396 | 0.404 | 0.329 | 0.356 | 0.115 | 0.483 | 0.0614 | 0.0565 |
| 0.45 | 1.83 | 1.06 | 1.53 | 0.366 | 0.329 | 0.249 | 0.192 | 0.0727 | 0.282 | 0.0305 | 0.0276 |
| 0.50 | 1.82 | 1.52 | 1.03 | 0.403 | 0.31 | 0.227 | 0.113 | 0.0713 | 0.168 | 0.0226 | 0.0205 |
| 0.55 | 1.83 | 2.36 | 0.808 | 0.513 | 0.329 | 0.249 | 0.0817 | 0.101 | 0.11 | 0.0305 | 0.0276 |
| 0.60 | 1.85 | 3.9 | 0.733 | 0.761 | 0.404 | 0.329 | 0.08 | 0.173 | 0.0891 | 0.0614 | 0.0565 |
| 0.65 | 1.9 | 6.6 | 0.743 | 1.3 | 0.593 | 0.53 | 0.1 | 0.325 | 0.0959 | 0.14 | 0.134 |
| 0.70 | 1.97 | 11.1 | 0.809 | 2.54 | 1.12 | 1.04 | 0.145 | 0.679 | 0.129 | 0.321 | 0.324 |
| 0.75 | 2.06 | 19 | 0.931 | 5.35 | 2.7 | 2.38 | 0.221 | 1.58 | 0.195 | 0.696 | 0.761 |
| 0.80 | 2.19 | 42.3 | 1.11 | 11.4 | 7.8 | 5.97 | 0.348 | 4.1 | 0.31 | 1.4 | 1.62 |
| 0.85 | 2.36 | 149 | 1.35 | 27.7 | 23.4 | 15.1 | 0.572 | 11.1 | 0.522 | 3.72 | 3.23 |

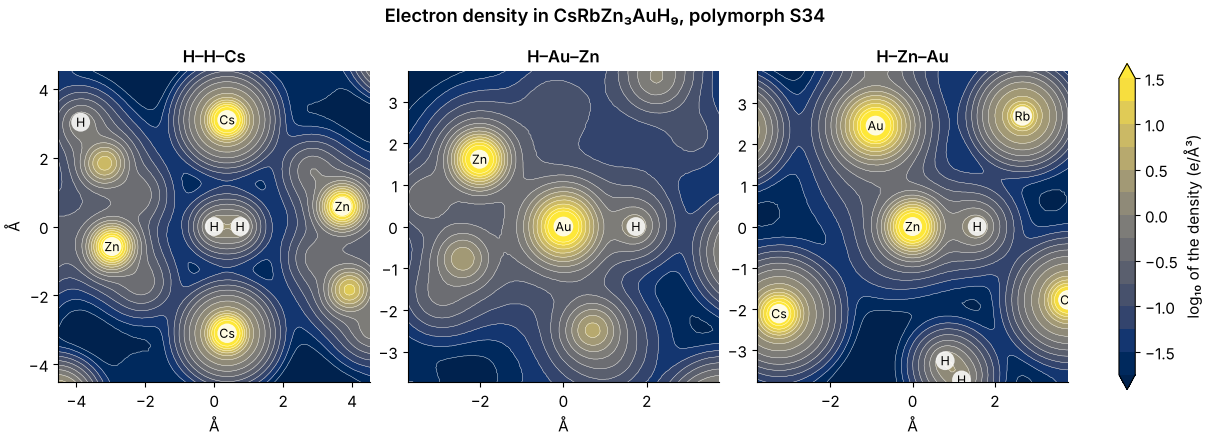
The density of all electrons in planes through H–H–Cs, H–Au–Zn and H–Zn–Au, with contours a quarter of a decade apart. Atoms within 0.35 Å of a plane are labelled.

The electron localisation function, ELF, is near 1 where electrons pair, 0.5 in a uniform gas, and near 0 between closed shells. It was found from the smooth valence orbitals on a grid of 42×48×56 points, so it is only qualitative near a nucleus, and means nothing inside the cores. These are its values along the same lines.

| Share | H–H | H–Au | Zn–H | Zn–Au | Zn–Zn | Au–Au | Rb–H | Rb–Au | Cs–H | Cs–Cs | Rb–Rb |
| --- | --- | --- | --- | --- | --- | --- | --- | --- | --- | --- | --- |
| 0.25 | 1.00 | 0.79 | 0.01 | 0.14 | 0.13 | 0.48 | 0.89 | 0.88 | 0.88 | 0.89 | 0.87 |
| 0.30 | 1.00 | 0.57 | 0.04 | 0.20 | 0.20 | 0.35 | 0.88 | 0.80 | 0.90 | 0.83 | 0.77 |
| 0.35 | 1.00 | 0.39 | 0.09 | 0.20 | 0.23 | 0.27 | 0.83 | 0.54 | 0.89 | 0.66 | 0.55 |
| 0.40 | 1.00 | 0.29 | 0.16 | 0.21 | 0.24 | 0.26 | 0.70 | 0.14 | 0.83 | 0.27 | 0.17 |
| 0.45 | 1.00 | 0.28 | 0.23 | 0.30 | 0.31 | 0.28 | 0.39 | 0.04 | 0.68 | 0.03 | 0.02 |
| 0.50 | 1.00 | 0.34 | 0.28 | 0.35 | 0.36 | 0.28 | 0.11 | 0.05 | 0.36 | 0.01 | 0.01 |
| 0.55 | 1.00 | 0.43 | 0.36 | 0.34 | 0.31 | 0.28 | 0.05 | 0.14 | 0.12 | 0.03 | 0.01 |
| 0.60 | 1.00 | 0.52 | 0.49 | 0.34 | 0.24 | 0.26 | 0.08 | 0.28 | 0.07 | 0.27 | 0.18 |
| 0.65 | 1.00 | 0.58 | 0.65 | 0.39 | 0.23 | 0.27 | 0.34 | 0.35 | 0.14 | 0.66 | 0.55 |
| 0.70 | 1.00 | 0.62 | 0.82 | 0.49 | 0.20 | 0.35 | 0.80 | 0.41 | 0.53 | 0.83 | 0.77 |
| 0.75 | 1.00 | 0.63 | 0.95 | 0.58 | 0.13 | 0.48 | 0.97 | 0.48 | 0.92 | 0.89 | 0.87 |

| Pair | Mean ELF where the density is least |
| --- | --- |
| H–H | 1.00 |
| H–Au | 0.45 |
| Zn–H | 0.42 |
| Zn–Au | 0.29 |
| Zn–Zn | 0.36 |
| Au–Au | 0.28 |
| Rb–H | 0.04 |
| Rb–Au | 0.03 |
| Cs–H | 0.04 |
| Cs–Cs | 0.01 |
| Rb–Rb | 0.01 |

Its maxima above 0.6 that lie over 0.45 Å from every nucleus mark bonding pairs, lone pairs, or the closed outer shell of an anion or a cation. One this close to a heavy atom can lie inside its core. In a void with almost no density the function is unreliable. Those over 0.5 Å beyond the nearest atom's covalent radius aren't listed. This is the highest beside each site.

| Nearest site | ELF | Fractional position | Distance (Å) | Next nearest | Its distance (Å) |
| --- | --- | --- | --- | --- | --- |
| H4 | 1.00 | 0.833 0.583 0.446 | 0.46 | H2 | 0.49 |
| Cs2 | 0.91 | 0.619 0.250 0.429 | 0.88 | H17 | 2.40 |
| Cs1 | 0.91 | 0.190 0.688 0.696 | 0.90 | H15 | 2.37 |
| Rb1 | 0.90 | 0.881 0.292 0.071 | 0.76 | H18 | 2.17 |
| Rb2 | 0.90 | 0.881 0.646 0.071 | 0.75 | H18 | 2.33 |
| Au1 | 0.64 | 0.357 0.125 0.071 | 0.53 | H13 | 2.05 |
| Au2 | 0.64 | 0.429 0.771 0.125 | 0.50 | H16 | 1.40 |

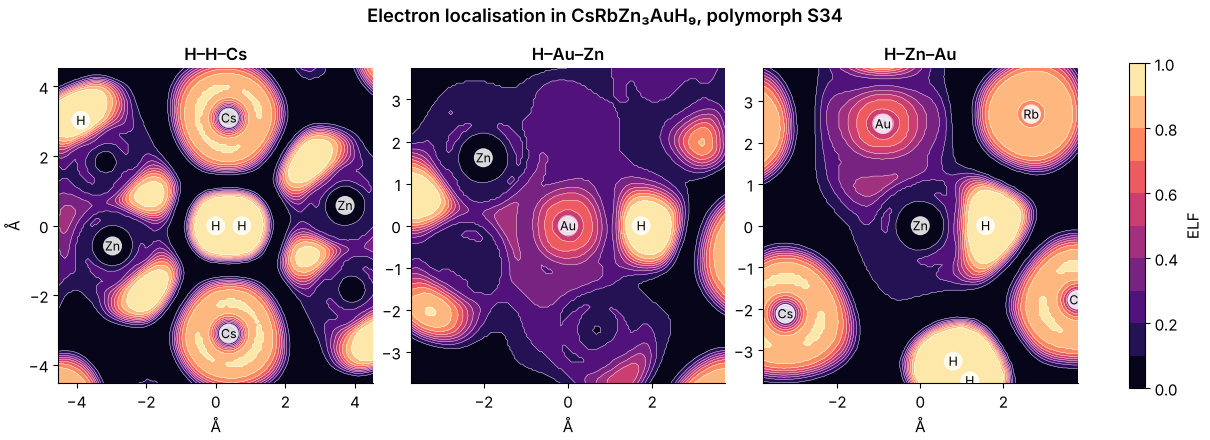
The electron localisation function of the valence electrons in planes through H–H–Cs, H–Au–Zn and H–Zn–Au. Atoms within 0.35 Å of a plane are labelled, and values inside their cores mean nothing. Any specks or ragged edges where the density is low are numerical noise.

VASP averages an electron's electrostatic energy in the smooth density over a small sphere round each nucleus. Between atoms of one element, a lower energy tends to bind the core electrons more tightly. It isn't a core level, which also feels exchange and correlation, and the true shape of the atom's own shells inside its sphere. So calculated core levels can split by more or less. These are VASP's values in eV, with the atoms in order of atomic number.

```
 average (electrostatic) potential at core
       1 -36.5097       2 -36.4938       3 -36.0598       4 -36.5184       5 -36.4855
       6 -36.0587       7 -34.0623       8 -34.0106       9 -33.3549      10 -34.0650
      11 -34.0068      12 -33.3561      13 -34.6427      14 -33.3821      15 -33.2268
      16 -34.6432      17 -33.3837      18 -33.2236      19 -72.2382      20 -72.2067
      21 -72.0432      22 -72.2385      23 -72.0409      24 -72.2069      25 -60.2625
      26 -60.2622      27 -77.3466      28 -77.3469      29 -98.5157      30 -98.5154
```

| Site | Energy at the core (eV) | Below the element's mean (eV) | Madelung potential of the Bader charges (V) | Of the nominal charges (V) |
| --- | --- | --- | --- | --- |
| Cs1 | -77.347 | 0.00 | -5.90 | -16.20 |
| Cs2 | -77.347 | 0.00 | -5.90 | -16.20 |
| Rb1 | -60.263 | 0.00 | -5.80 | -3.43 |
| Rb2 | -60.262 | 0.00 | -5.80 | -3.41 |
| Zn1 | -72.238 | +0.08 | -7.88 | -13.08 |
| Zn2 | -72.207 | +0.04 | -7.65 | -16.57 |
| Zn3 | -72.043 | -0.12 | -5.95 | -5.85 |
| Zn4 | -72.239 | +0.08 | -7.87 | -13.06 |
| Zn5 | -72.041 | -0.12 | -5.95 | -5.83 |
| Zn6 | -72.207 | +0.04 | -7.63 | -16.57 |
| H1 | -36.510 | +1.87 | 0.00 | -15.90 |
| H2 | -36.494 | +1.86 | +0.04 | -17.36 |
| H3 | -36.060 | +1.42 | -0.95 | -18.77 |
| H4 | -36.518 | +1.88 | -0.10 | -15.88 |
| H5 | -36.486 | +1.85 | -0.06 | -17.44 |
| H6 | -36.059 | +1.42 | -0.54 | -18.72 |
| H7 | -34.062 | -0.58 | +4.91 | +11.08 |
| H8 | -34.011 | -0.63 | +5.37 | +14.88 |
| H9 | -33.355 | -1.28 | +4.99 | +13.01 |
| H10 | -34.065 | -0.57 | +4.95 | +11.08 |
| H11 | -34.007 | -0.63 | +5.39 | +14.91 |
| H12 | -33.356 | -1.28 | +4.99 | +13.06 |
| H13 | -34.643 | 0.00 | +0.93 | +17.28 |
| H14 | -33.382 | -1.26 | +4.90 | +9.51 |
| H15 | -33.227 | -1.41 | +5.47 | +16.76 |
| H16 | -34.643 | +0.01 | +0.94 | +17.33 |
| H17 | -33.384 | -1.25 | +4.92 | +9.54 |
| H18 | -33.224 | -1.41 | +5.47 | +16.79 |
| Au1 | -98.516 | 0.00 | +4.22 | +7.91 |
| Au2 | -98.515 | 0.00 | +4.21 | +7.92 |

The Madelung potentials are Ewald sums over point charges at the other nuclei. A higher one binds electrons more tightly, but it leaves out the atom's own charge and the shapes of its neighbours, so it need not follow small shifts. Their energy, E = ½ Σ qV, is -1.22 eV per atom with the Bader charges and -3.77 with the nominal ones.

## Inelastic neutron scattering of polymorph S34

The phonons here are calculated in the learned interatomic potential that was used for the structure search.

A neutron that creates a phonon loses that phonon's energy, so the scattering at each momentum transfer Q maps the spectrum. For one mode of angular frequency ω and eigenvector e, the strength is |Σ b·exp(−Q·U·Q/2)·(Q·e)/√m|²·(n + 1)·ħ/(2ω). Σ runs over the primitive cell's N atoms, b is the natural element's coherent scattering length in pymatgen's table, U the atom's mean square displacement, m its mass and n the mode's occupation. The dynamical matrix is taken at Q with the atoms' positions in its phases, so e already holds the phase factor through which the atoms interfere. S(Q, E) is the sum of the strengths in an energy bin, averaged over the directions of Q, and divided by N and by the bin's width. Modes under 0.1 THz are left out.

### Polymorph S34

The phonons are the learned potential's, from a supercell of 360 atoms. In each of 40 shells of Q, 0.25 1/Å thick, 100 vectors were drawn at random. The table gives S(Q, E) in thousandths of fm² per meV and atom, averaged over ranges of Q in 1/Å. Empty rows are skipped. Below the optical modes the scattering comes from few of the vectors, and is the least sure. Warming fills the low modes, but its thermal factor also weakens every one-phonon line, so the warm spectrum can lie under the cold one at high energies.

| Energy (meV) | 20 K, Q 0 to 2 | 20 K, Q 2 to 4 | 20 K, Q 4 to 6 | 20 K, Q 6 to 8 | 20 K, Q 8 to 10 | 300 K, Q 2 to 10 |
| --- | --- | --- | --- | --- | --- | --- |
| 0.0 to 2.6 | 3.2 | 31.6 | 44.9 | 67.7 | 109.7 | 234.1 |
| 2.6 to 5.2 | 23.6 | 109.9 | 139.2 | 205.4 | 291.2 | 371.9 |
| 5.2 to 7.8 | 15.7 | 70.4 | 109.6 | 173.6 | 232.1 | 195.2 |
| 7.8 to 10.4 | 11.9 | 58.9 | 82.4 | 136.2 | 178.2 | 127.0 |
| 10.4 to 13.0 | 2.3 | 19.6 | 39.1 | 66.0 | 88.4 | 52.4 |
| 13.0 to 15.5 | 12.5 | 32.6 | 23.2 | 31.7 | 38.0 | 25.2 |
| 15.5 to 18.1 | 5.2 | 20.2 | 27.8 | 46.7 | 63.3 | 32.4 |
| 18.1 to 20.7 | 24.2 | 69.9 | 48.2 | 29.2 | 20.6 | 18.8 |
| 20.7 to 23.3 | 13.0 | 40.4 | 37.6 | 37.2 | 41.8 | 21.1 |
| 23.3 to 25.9 | 2.3 | 9.6 | 18.6 | 34.8 | 47.1 | 18.6 |
| 28.5 to 31.1 | 8.1 | 30.1 | 24.1 | 10.5 | 2.5 | 6.6 |
| 31.1 to 33.7 | 8.3 | 27.3 | 22.4 | 9.7 | 2.4 | 5.5 |
| 33.7 to 36.3 | 5.4 | 13.1 | 5.9 | 10.1 | 10.3 | 2.3 |
| 41.5 to 44.1 | 2.4 | 15.7 | 24.9 | 23.2 | 15.2 | 8.8 |
| 44.1 to 46.6 | 2.9 | 21.5 | 33.5 | 26.3 | 18.6 | 10.6 |
| 46.6 to 49.2 | 6.6 | 30.2 | 35.4 | 22.5 | 12.2 | 7.6 |
| 49.2 to 51.8 | 2.6 | 21.8 | 35.5 | 29.1 | 18.1 | 10.1 |
| 51.8 to 54.4 | 1.3 | 10.7 | 16.2 | 17.7 | 10.4 | 6.0 |
| 54.4 to 57.0 | 2.6 | 18.9 | 34.5 | 26.4 | 13.5 | 7.6 |
| 57.0 to 59.6 | 1.6 | 10.5 | 19.3 | 18.2 | 10.8 | 6.3 |
| 59.6 to 62.2 | 1.4 | 10.8 | 18.0 | 19.3 | 12.8 | 6.9 |
| 62.2 to 64.8 | 0.4 | 2.8 | 4.8 | 3.8 | 3.2 | 1.7 |
| 64.8 to 67.4 | 3.1 | 16.0 | 28.8 | 27.6 | 18.5 | 10.0 |
| 67.4 to 70.0 | 1.5 | 7.5 | 12.7 | 12.6 | 8.8 | 4.5 |
| 70.0 to 72.6 | 1.3 | 9.3 | 15.2 | 16.3 | 12.8 | 6.3 |
| 72.6 to 75.2 | 2.5 | 14.2 | 25.0 | 23.0 | 19.2 | 9.8 |
| 75.2 to 77.7 | 2.7 | 19.6 | 37.0 | 35.9 | 24.5 | 14.0 |
| 77.7 to 80.3 | 4.3 | 26.1 | 46.6 | 50.8 | 35.7 | 19.7 |
| 80.3 to 82.9 | 3.0 | 15.2 | 26.4 | 26.2 | 20.4 | 11.7 |
| 82.9 to 85.5 | 0.6 | 2.4 | 5.2 | 6.0 | 4.0 | 2.4 |
| 85.5 to 88.1 | 1.4 | 6.9 | 12.0 | 13.4 | 10.3 | 5.7 |
| 88.1 to 90.7 | 3.2 | 14.8 | 27.8 | 30.3 | 22.4 | 12.3 |
| 90.7 to 93.3 | 1.4 | 5.5 | 10.7 | 12.7 | 9.5 | 4.9 |
| 101.1 to 103.7 | 2.6 | 10.7 | 21.7 | 25.4 | 20.7 | 9.2 |
| 103.7 to 106.2 | 1.0 | 5.1 | 8.6 | 10.1 | 8.5 | 3.8 |
| 124.4 to 127.0 | 0.3 | 2.0 | 3.7 | 5.0 | 4.4 | 1.9 |
| 127.0 to 129.6 | 1.5 | 9.0 | 17.7 | 20.0 | 18.2 | 8.2 |
| 129.6 to 132.2 | 0.7 | 3.6 | 6.5 | 8.6 | 6.4 | 3.2 |
| 137.3 to 139.9 | 0.0 | 0.4 | 0.6 | 0.6 | 0.8 | 0.3 |
| 139.9 to 142.5 | 2.3 | 11.9 | 23.3 | 26.4 | 24.9 | 10.3 |
| 142.5 to 145.1 | 0.2 | 1.2 | 2.4 | 2.8 | 2.6 | 1.1 |
| 145.1 to 147.7 | 0.7 | 4.1 | 7.9 | 10.4 | 8.4 | 4.0 |
| 147.7 to 150.3 | 1.5 | 8.9 | 17.4 | 23.5 | 21.8 | 9.1 |
| 150.3 to 152.9 | 0.0 | 0.0 | 0.0 | 0.1 | 0.0 | 0.0 |
| 160.7 to 163.3 | 1.1 | 5.2 | 11.1 | 14.8 | 13.5 | 5.6 |
| 163.3 to 165.9 | 1.0 | 5.6 | 12.0 | 15.3 | 13.2 | 5.9 |
| 189.2 to 191.8 | 0.9 | 4.7 | 10.4 | 12.2 | 12.0 | 4.6 |
| 191.8 to 194.4 | 1.6 | 9.4 | 18.6 | 24.0 | 23.1 | 8.9 |
| 194.4 to 197.0 | 1.9 | 9.7 | 19.9 | 23.1 | 22.4 | 8.2 |
| 197.0 to 199.5 | 0.6 | 4.7 | 8.4 | 9.9 | 7.7 | 3.3 |
| 215.1 to 217.7 | 1.5 | 8.3 | 16.5 | 18.5 | 16.3 | 5.8 |
| 531.2 to 533.8 | 0.3 | 3.9 | 6.0 | 2.4 | 0.4 | 0.4 |

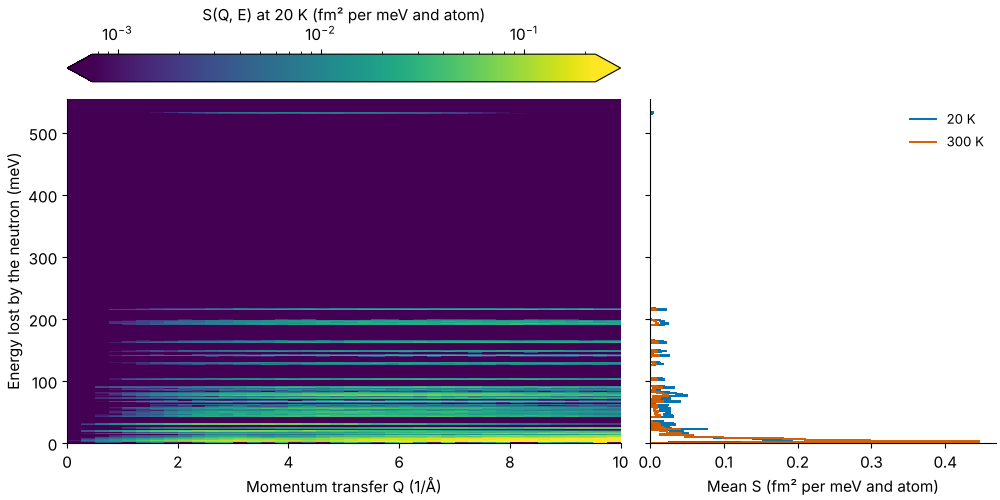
The coherent one-phonon scattering by a powder of S34 at 20 K (left, on a logarithmic scale), and its mean over Q from 2 to 10 1/Å at two temperatures (right). The speckle comes from sampling 100 vectors in each shell of Q.

These are the peaks of the mean spectrum at 20 K. A peak is a bin, 1.30 meV wide, that stands over three combined standard errors above the dip between it and any higher one. The search starts after the first bin that lies wholly above 0.1 THz, and at most the ten highest are listed.

| Energy (meV) | THz | S (fm² per meV and atom) | Standard error of S over ten batches of directions |
| --- | --- | --- | --- |
| 3.2 | 0.78 | 0.1923 | ±0.0063 |
| 12.3 | 2.98 | 0.0580 | ±0.0009 |
| 16.2 | 3.92 | 0.0513 | ±0.0010 |
| 18.8 | 4.54 | 0.0455 | ±0.0007 |
| 22.7 | 5.48 | 0.0785 | ±0.0010 |
| 30.4 | 7.36 | 0.0336 | ±0.0011 |
| 43.4 | 10.50 | 0.0308 | ±0.0009 |
| 66.7 | 16.14 | 0.0406 | ±0.0010 |
| 77.1 | 18.64 | 0.0509 | ±0.0010 |
| 90.1 | 21.77 | 0.0320 | ±0.0011 |

### Limits

The bars cover the sampling alone. Incoherent scattering, absorption, scattering by several phonons and the modes' widths are left out, as is which Q and E an instrument can reach. For these phonons DFT's structure of S34 was relaxed afresh in the learned potential, which changed it by 0.3% in volume and up to 0.34 Å in an atom's place. The phonons are those of the result, which can differ from the search's structure too. No separate long-range electric term is added to the phonons, so the splitting of longitudinal from transverse optical modes is missing at Γ and rough near it. Ordinary hydrogen scatters mostly incoherently, so a measured spectrum would follow its own motion instead.

## Powder patterns and thermal motion of polymorph S34

DFT here is VASP in r²SCAN+rVV10.

The phonons here are calculated in the learned interatomic potential that was used for the structure search.

A powder pattern is how a laboratory would recognise the phase. The lines' places follow from the cell by Bragg's law, λ = 2d sin θ, and their strengths from the structure factor F = Σ f·exp(−2π² g·U·g)·exp(2πi g·r), summed over the atoms. Here g is the reciprocal vector of length 1/d, r an atom's place, U its tensor of mean square displacements, and f its scattering strength. For X-rays f starts at the atomic number and falls with sin θ/λ, and for neutrons it's a fixed length, which doesn't grow with the atomic number. Both come from standard tables for neutral, natural atoms. The wavelength is set to λ = 1.5406 Å (copper Kα₁) throughout.

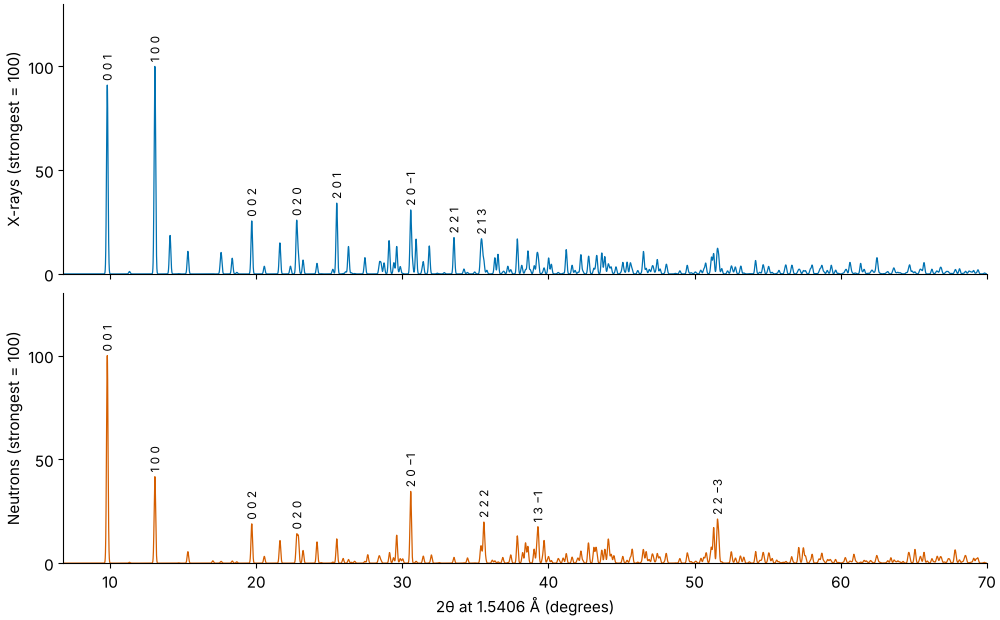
The calculated powder pattern of S34, for X-rays (top) and neutrons (bottom). Lines are given a full width of 0.12°, and some strong peaks are labelled, in the conventional cell of S34, by the reflection that adds the most at their top.

### Polymorph S34

DFT's static cell, in P1, has a = 7.029, b = 7.819 and c = 9.357 Å, with α = 86.9°, β = 74.4° and γ = 87.3°. No thermal expansion could be calculated for it, so that cell is used, and a warm sample's lines would shift.

Its harmonic phonons in the learned potential aren't all real as interpolated, so no thermal factors are applied, and the lines at high angles are too strong.

#### The strongest X-ray line, worked through

For 1 0 0, d = 6.7669 Å, so 2θ = 13.07° and sin θ/λ = 0.0739 per Å. Each element's sum is over its atoms in the calculated cell of 30, and holds their phases.

| Element | f (electrons) | Sum, real part | Imaginary part |
| --- | --- | --- | --- |
| H | 0.92 | 2.489 | −1.809 |
| Zn | 28.78 | −3.559 | 2.580 |
| Rb | 35.03 | 1.620 | −1.173 |
| Cs | 52.20 | −0.584 | 0.424 |
| Au | 76.80 | −1.618 | 1.174 |

Adding f times each sum gives |F| = 244.9 electrons. The line's strength is |F|² times the number of equivalent reflections, 2, times the Lorentz and polarisation factor (1 + cos²2θ)/(sin²θ·cos θ) = 151.4. Neutrons have the same form without the factor 1 + cos²2θ.

#### Lines

From 2θ = 3.1° to 70°, 240 distinct reflections reach 1% of the strongest for X-rays or for neutrons. These are the 150 strongest. Reflections that overlap are listed apart.

| h k l | d (Å) | 2θ (°) | Equivalents | X-ray F (electrons) | X-ray strength (strongest = 100) | Neutron F (fm) | Neutron strength (strongest = 100) |
| --- | --- | --- | --- | --- | --- | --- | --- |
| 0 0 1 | 9.0052 | 9.81 | 2 | 174.7 | 90.9 | 48.3 | 100.0 |
| 1 0 0 | 6.7669 | 13.07 | 2 | 244.9 | 100.0 | 41.5 | 41.7 |
| 1 0 1 | 6.2715 | 14.11 | 2 | 113.9 | 18.5 | 0.9 | 0.0 |
| 0 1 −1 | 5.7748 | 15.33 | 2 | 95.0 | 10.9 | 17.7 | 5.5 |
| 1 1 1 | 5.0422 | 17.58 | 2 | 78.2 | 5.6 | 5.2 | 0.4 |
| 1 −1 0 | 5.0283 | 17.62 | 2 | 81.5 | 6.0 | 6.5 | 0.6 |
| 1 0 −1 | 4.8272 | 18.36 | 2 | 95.3 | 7.6 | 9.1 | 1.0 |
| 0 0 2 | 4.5026 | 19.70 | 2 | 188.2 | 25.5 | 41.8 | 18.9 |
| 1 0 2 | 4.3164 | 20.56 | 2 | 74.8 | 3.7 | 18.1 | 3.3 |
| 1 1 −1 | 4.1071 | 21.62 | 2 | 136.5 | 11.1 | 24.1 | 5.2 |
| −1 1 1 | 4.1031 | 21.64 | 2 | 83.3 | 4.1 | 25.5 | 5.9 |
| 0 1 2 | 3.9749 | 22.35 | 2 | 82.1 | 3.7 | 1.7 | 0.0 |
| 0 2 0 | 3.9013 | 22.78 | 2 | 217.1 | 25.1 | 39.8 | 12.9 |
| 1 1 2 | 3.8821 | 22.89 | 2 | 130.1 | 8.9 | 38.9 | 12.2 |
| 0 1 −2 | 3.8289 | 23.21 | 2 | 114.2 | 6.7 | 27.8 | 6.1 |
| 1 −1 2 | 3.6799 | 24.17 | 2 | 103.9 | 5.1 | 37.5 | 10.2 |
| 0 2 −1 | 3.5247 | 25.25 | 2 | 72.3 | 2.2 | 8.9 | 0.5 |
| 2 0 1 | 3.4880 | 25.52 | 2 | 285.0 | 34.1 | 42.2 | 11.7 |
| 1 2 0 | 3.4307 | 25.95 | 2 | 24.4 | 0.2 | 18.8 | 2.3 |
| 2 0 0 | 3.3834 | 26.32 | 2 | 183.2 | 13.2 | 16.9 | 1.8 |
| 2 1 1 | 3.2476 | 27.44 | 2 | 147.8 | 7.9 | 12.1 | 0.8 |
| 1 −2 1 | 3.2248 | 27.64 | 2 | 10.4 | 0.0 | 26.9 | 4.1 |
| 2 0 2 | 3.1358 | 28.44 | 2 | 124.0 | 5.1 | 23.1 | 2.8 |
| 2 −1 1 | 3.1246 | 28.54 | 2 | 121.1 | 4.9 | 15.0 | 1.2 |
| −1 1 2 | 3.1022 | 28.75 | 2 | 127.7 | 5.3 | 0.4 | 0.0 |
| 1 1 −2 | 3.0678 | 29.08 | 2 | 161.3 | 8.3 | 1.1 | 0.0 |
| 2 −1 0 | 3.0664 | 29.10 | 2 | 120.3 | 4.6 | 4.8 | 0.1 |
| 1 0 3 | 3.0630 | 29.13 | 2 | 116.1 | 4.3 | 31.3 | 5.0 |
| 1 2 −1 | 3.0359 | 29.40 | 2 | 29.4 | 0.3 | 21.5 | 2.3 |
| −1 2 1 | 3.0327 | 29.43 | 2 | 129.5 | 5.2 | 8.2 | 0.3 |
| 0 2 2 | 3.0136 | 29.62 | 2 | 207.6 | 13.2 | 52.2 | 13.5 |
| 1 2 2 | 2.9896 | 29.86 | 2 | 108.6 | 3.5 | 21.1 | 2.2 |
| 2 1 2 | 2.9736 | 30.03 | 2 | 30.2 | 0.3 | 20.8 | 2.1 |
| 2 0 −1 | 2.9213 | 30.58 | 2 | 325.7 | 30.3 | 86.2 | 34.6 |
| 1 1 3 | 2.9107 | 30.69 | 2 | 143.2 | 5.8 | 0.9 | 0.0 |
| 0 2 −2 | 2.8874 | 30.95 | 2 | 245.2 | 16.8 | 14.0 | 0.9 |
| 0 1 3 | 2.8430 | 31.44 | 2 | 139.3 | 5.2 | 27.4 | 3.3 |
| 1 −2 2 | 2.8075 | 31.85 | 2 | 226.8 | 13.5 | 5.5 | 0.1 |
| 1 −1 3 | 2.7952 | 31.99 | 2 | 15.2 | 0.1 | 30.4 | 3.9 |
| 2 2 1 | 2.6698 | 33.54 | 2 | 273.4 | 17.5 | 26.6 | 2.8 |
| 2 0 3 | 2.6183 | 34.22 | 2 | 102.9 | 2.4 | 6.8 | 0.2 |
| 2 2 0 | 2.6002 | 34.46 | 2 | 26.6 | 0.2 | 23.5 | 2.1 |
| 2 −2 1 | 2.5359 | 35.37 | 2 | 206.1 | 8.9 | 40.8 | 5.9 |
| 2 1 3 | 2.5316 | 35.43 | 2 | 202.0 | 8.5 | 33.8 | 4.1 |
| 0 3 1 | 2.5280 | 35.48 | 2 | 181.6 | 6.8 | 1.9 | 0.0 |
| 2 2 2 | 2.5211 | 35.58 | 2 | 170.0 | 5.9 | 73.9 | 19.2 |
| 2 −2 0 | 2.5142 | 35.68 | 2 | 6.5 | 0.0 | 28.9 | 2.9 |
| 0 3 −1 | 2.4705 | 36.34 | 2 | 199.1 | 7.8 | 18.0 | 1.1 |
| 1 3 1 | 2.4566 | 36.55 | 2 | 211.1 | 8.6 | 2.4 | 0.0 |
| 2 −1 3 | 2.4357 | 36.87 | 2 | 61.2 | 0.7 | 28.4 | 2.7 |
| 2 0 −2 | 2.4136 | 37.22 | 2 | 141.0 | 3.7 | 8.9 | 0.3 |
| 1 −3 0 | 2.4006 | 37.43 | 2 | 95.5 | 1.7 | 31.8 | 3.2 |
| 2 −2 2 | 2.3738 | 37.87 | 2 | 303.6 | 16.5 | 63.4 | 12.6 |
| 2 2 −1 | 2.3558 | 38.17 | 2 | 148.5 | 3.9 | 10.4 | 0.3 |
| 1 −3 1 | 2.3518 | 38.24 | 2 | 57.6 | 0.6 | 40.0 | 4.9 |
| 3 0 1 | 2.3399 | 38.44 | 2 | 107.2 | 2.0 | 53.1 | 8.6 |
| 0 2 −3 | 2.3309 | 38.60 | 2 | 197.8 | 6.7 | 51.4 | 8.0 |
| 1 0 4 | 2.3302 | 38.61 | 2 | 159.7 | 4.4 | 1.5 | 0.0 |
| −2 2 1 | 2.3214 | 38.76 | 2 | 108.2 | 2.0 | 6.4 | 0.1 |
| 2 1 −2 | 2.3065 | 39.02 | 2 | 112.3 | 2.1 | 45.9 | 6.3 |
| 0 3 2 | 2.2955 | 39.21 | 2 | 219.7 | 8.0 | 50.5 | 7.5 |
| 1 3 −1 | 2.2907 | 39.30 | 2 | 193.8 | 6.2 | 67.4 | 13.3 |
| 3 0 2 | 2.2739 | 39.60 | 2 | 54.9 | 0.5 | 28.5 | 2.3 |
| 1 1 4 | 2.2681 | 39.71 | 2 | 132.7 | 2.8 | 60.7 | 10.6 |
| 0 0 4 | 2.2513 | 40.02 | 2 | 219.5 | 7.7 | 31.4 | 2.8 |
| 2 2 3 | 2.2414 | 40.20 | 2 | 172.1 | 4.7 | 21.2 | 1.3 |
| 3 1 2 | 2.2167 | 40.67 | 2 | 67.1 | 0.7 | 26.9 | 2.0 |
| 1 −1 4 | 2.1990 | 41.01 | 2 | 49.1 | 0.4 | 30.0 | 2.4 |
| 0 1 4 | 2.1884 | 41.22 | 2 | 276.2 | 11.3 | 39.7 | 4.3 |
| 1 −3 2 | 2.1681 | 41.62 | 2 | 169.4 | 4.2 | 33.1 | 2.9 |
| 2 3 1 | 2.1388 | 42.22 | 2 | 239.0 | 8.1 | 26.9 | 1.9 |
| 0 1 −4 | 2.1386 | 42.22 | 2 | 92.6 | 1.2 | 39.0 | 3.9 |
| 2 1 4 | 2.1146 | 42.73 | 2 | 165.4 | 3.8 | 52.4 | 6.9 |
| 2 −2 3 | 2.1125 | 42.77 | 2 | 203.5 | 5.7 | 38.5 | 3.7 |
| 2 3 0 | 2.0968 | 43.11 | 2 | 141.0 | 2.7 | 54.6 | 7.4 |
| 3 0 3 | 2.0905 | 43.24 | 2 | 140.1 | 2.6 | 49.3 | 6.0 |
| 1 2 −3 | 2.0871 | 43.32 | 2 | 242.8 | 7.8 | 37.5 | 3.5 |
| −1 3 2 | 2.0718 | 43.65 | 2 | 277.6 | 10.1 | 50.7 | 6.3 |
| 3 0 −1 | 2.0623 | 43.86 | 2 | 243.7 | 7.7 | 52.3 | 6.6 |
| 2 2 −2 | 2.0536 | 44.06 | 2 | 114.2 | 1.7 | 41.6 | 4.2 |
| −2 2 2 | 2.0516 | 44.11 | 2 | 87.6 | 1.0 | 51.7 | 6.4 |
| 3 2 1 | 2.0491 | 44.16 | 2 | 109.4 | 1.5 | 34.4 | 2.8 |
| 1 3 3 | 2.0434 | 44.29 | 2 | 158.3 | 3.2 | 39.9 | 3.8 |
| 2 −3 1 | 2.0352 | 44.48 | 2 | 44.3 | 0.2 | 39.0 | 3.6 |
| 2 −3 0 | 2.0290 | 44.62 | 2 | 165.4 | 3.4 | 7.4 | 0.1 |
| 0 3 3 | 2.0091 | 45.09 | 2 | 211.5 | 5.4 | 37.5 | 3.2 |
| 2 0 −3 | 1.9968 | 45.38 | 2 | 218.1 | 5.7 | 24.5 | 1.4 |
| 0 2 4 | 1.9874 | 45.61 | 2 | 199.3 | 4.7 | 32.4 | 2.4 |
| 3 2 0 | 1.9821 | 45.74 | 2 | 93.5 | 1.0 | 53.8 | 6.5 |
| 1 −2 4 | 1.9526 | 46.47 | 2 | 184.9 | 3.9 | 39.5 | 3.4 |
| 0 4 0 | 1.9507 | 46.52 | 2 | 267.2 | 8.1 | 42.9 | 4.0 |
| 2 −3 2 | 1.9440 | 46.69 | 2 | 155.2 | 2.7 | 50.4 | 5.5 |
| −1 1 4 | 1.9356 | 46.90 | 2 | 139.0 | 2.1 | 26.9 | 1.6 |
| −2 3 1 | 1.9279 | 47.10 | 2 | 128.5 | 1.8 | 41.6 | 3.7 |
| 3 −2 0 | 1.9246 | 47.19 | 2 | 121.7 | 1.6 | 31.8 | 2.2 |
| 0 2 −4 | 1.9145 | 47.45 | 2 | 250.6 | 6.8 | 46.3 | 4.5 |
| 2 3 3 | 1.9072 | 47.64 | 2 | 147.5 | 2.3 | 32.5 | 2.2 |
| 3 2 3 | 1.8918 | 48.06 | 2 | 172.7 | 3.1 | 43.8 | 4.0 |
| 1 −4 0 | 1.8576 | 49.00 | 2 | 122.4 | 1.5 | 32.9 | 2.2 |
| 2 −2 4 | 1.8400 | 49.50 | 2 | 151.2 | 2.2 | 43.8 | 3.8 |
| −1 4 1 | 1.8079 | 50.44 | 2 | 91.8 | 0.8 | 34.0 | 2.2 |
| 2 0 5 | 1.8013 | 50.63 | 2 | 125.2 | 1.5 | 37.6 | 2.7 |
| 3 −2 3 | 1.7972 | 50.76 | 2 | 227.7 | 4.8 | 33.5 | 2.1 |
| 1 −1 5 | 1.7953 | 50.82 | 2 | 78.6 | 0.6 | 44.0 | 3.6 |
| 1 3 4 | 1.7864 | 51.09 | 2 | 27.9 | 0.1 | 35.2 | 2.3 |
| 3 −1 4 | 1.7843 | 51.15 | 2 | 169.3 | 2.6 | 46.2 | 4.0 |
| −2 2 3 | 1.7838 | 51.17 | 2 | 202.9 | 3.8 | 35.1 | 2.3 |
| 2 1 5 | 1.7792 | 51.31 | 2 | 307.9 | 8.6 | 91.0 | 15.3 |
| 2 2 −3 | 1.7713 | 51.56 | 2 | 315.5 | 8.9 | 96.5 | 17.1 |
| −2 3 2 | 1.7682 | 51.65 | 2 | 291.1 | 7.6 | 80.9 | 12.0 |
| 3 3 2 | 1.7615 | 51.86 | 2 | 161.5 | 2.3 | 15.3 | 0.4 |
| 2 4 1 | 1.7413 | 52.51 | 2 | 183.4 | 2.9 | 52.6 | 4.9 |
| 4 1 2 | 1.7211 | 53.18 | 2 | 196.5 | 3.2 | 27.7 | 1.3 |
| 2 4 0 | 1.7153 | 53.37 | 2 | 58.7 | 0.3 | 40.3 | 2.8 |
| 4 0 0 | 1.6917 | 54.17 | 2 | 231.2 | 4.3 | 36.8 | 2.3 |
| 4 −1 1 | 1.6914 | 54.19 | 2 | 119.4 | 1.1 | 35.0 | 2.1 |
| 4 0 3 | 1.6773 | 54.68 | 2 | 196.7 | 3.0 | 46.8 | 3.7 |
| 4 1 3 | 1.6597 | 55.31 | 2 | 100.6 | 0.8 | 37.0 | 2.2 |
| 2 4 −1 | 1.6339 | 56.26 | 2 | 218.9 | 3.5 | 21.7 | 0.8 |
| 4 2 2 | 1.6238 | 56.64 | 2 | 183.1 | 2.4 | 42.3 | 2.8 |
| −2 4 1 | 1.6109 | 57.13 | 2 | 114.3 | 0.9 | 41.5 | 2.7 |
| −1 1 5 | 1.6108 | 57.14 | 2 | 63.4 | 0.3 | 44.0 | 3.0 |
| 1 −4 3 | 1.6027 | 57.45 | 2 | 150.1 | 1.6 | 65.7 | 6.7 |
| 4 0 −1 | 1.5876 | 58.05 | 2 | 246.2 | 4.2 | 52.8 | 4.2 |
| 4 2 3 | 1.5743 | 58.59 | 2 | 179.6 | 2.2 | 23.5 | 0.8 |
| 4 2 0 | 1.5717 | 58.70 | 2 | 159.6 | 1.7 | 41.3 | 2.5 |
| 4 −2 1 | 1.5709 | 58.73 | 2 | 194.1 | 2.5 | 40.3 | 2.4 |
| 4 1 4 | 1.5558 | 59.36 | 2 | 209.4 | 2.9 | 7.6 | 0.1 |
| 0 5 −1 | 1.5266 | 60.61 | 2 | 238.6 | 3.5 | 20.7 | 0.6 |
| 2 3 5 | 1.5252 | 60.67 | 2 | 217.5 | 2.9 | 17.4 | 0.4 |
| 2 1 6 | 1.5200 | 60.90 | 2 | 33.9 | 0.1 | 51.0 | 3.7 |
| 4 −2 3 | 1.5096 | 61.36 | 2 | 275.1 | 4.6 | 16.4 | 0.4 |
| 3 3 −2 | 1.5042 | 61.61 | 2 | 190.5 | 2.2 | 30.8 | 1.3 |
| 0 1 6 | 1.4858 | 62.46 | 2 | 225.1 | 2.9 | 34.0 | 1.6 |
| 1 5 −1 | 1.4853 | 62.48 | 2 | 198.8 | 2.3 | 26.5 | 1.0 |
| 4 3 2 | 1.4845 | 62.52 | 2 | 238.8 | 3.3 | 0.5 | 0.0 |
| 3 −4 1 | 1.4652 | 63.43 | 2 | 4.5 | 0.0 | 44.3 | 2.6 |
| 4 0 −2 | 1.4607 | 63.65 | 2 | 201.5 | 2.3 | 33.5 | 1.5 |
| 3 4 −1 | 1.4324 | 65.06 | 2 | 98.0 | 0.5 | 49.7 | 3.2 |
| 4 1 5 | 1.4316 | 65.10 | 2 | 66.8 | 0.2 | 46.0 | 2.7 |
| 4 −2 4 | 1.4248 | 65.46 | 2 | 69.8 | 0.3 | 44.4 | 2.5 |
| −2 1 5 | 1.4200 | 65.70 | 2 | 262.2 | 3.6 | 62.7 | 5.0 |
| 0 5 3 | 1.4097 | 66.24 | 2 | 193.4 | 1.9 | 40.3 | 2.0 |
| 2 −5 0 | 1.3991 | 66.81 | 2 | 213.9 | 2.3 | 30.9 | 1.2 |
| 2 −2 6 | 1.3976 | 66.89 | 2 | 201.0 | 2.0 | 41.4 | 2.1 |
| 4 3 4 | 1.3809 | 67.81 | 2 | 116.3 | 0.7 | 46.5 | 2.6 |
| 2 5 3 | 1.3799 | 67.87 | 2 | 178.3 | 1.5 | 49.9 | 3.0 |
| 3 3 −3 | 1.3690 | 68.48 | 2 | 71.6 | 0.2 | 41.1 | 2.0 |
| 1 −5 3 | 1.3582 | 69.10 | 2 | 171.8 | 1.4 | 44.5 | 2.3 |
| 5 0 0 | 1.3534 | 69.38 | 2 | 176.3 | 1.4 | 45.2 | 2.4 |

### Limits

Texture, absorption, anomalous scattering and diffuse scattering are left out. The peaks' angles have no error bar, since the learned potential's relaxed structure is too far from DFT's for their lines to be compared. No thermal factors or expansion could be calculated for S34, since too many of its interpolated phonons in the learned potential are imaginary. Ordinary hydrogen gives neutrons a large incoherent background, and the deuteride's strengths would differ.

## Local structure and the atoms' vibrations of polymorph S34

The phonons here are calculated in the learned interatomic potential that was used for the structure search.

Total scattering and X-ray absorption fine structure see distances between atoms, blurred by vibration. Neighbours tend to move together, so the blur is less than their separate motions would give. For two atoms joined by the unit vector d, the mean square relative displacement is σ² = d·U₁·d + d·U₂·d − 2⟨(d·u₁)(d·u₂)⟩, where U is an atom's own mean square displacement and the last term is summed over all the phonons with their phases.

### Polymorph S34

The phonons are the learned potential's, from a supercell of 360 atoms and a mesh of 10×8×8 wave vectors. Distances are those of its static structure, with no thermal expansion.

#### Near contacts

Each row is a set of contacts that symmetry makes equal, in the first shell of its two elements. Two elements are listed if their shortest distance is within 1.25 times the larger of their nearest-neighbour distances. A shell ends at the widest gap in their distances that begins within 1.35 times the shortest. σ² is in Å². The last column is the share of the two atoms' separate motion at 300 K that their moving together removes.

| Pair | Length (Å) | In the primitive cell | σ² at 20 K | σ² at 100 K | σ² at 200 K | σ² at 300 K | σ² at 450 K | σ² at 600 K | Correlation |
| --- | --- | --- | --- | --- | --- | --- | --- | --- | --- |
| H–H | 0.748 | 1 | 0.0078 | 0.0078 | 0.0078 | 0.0078 | 0.0078 | 0.0078 | 99% |
| H–H | 0.748 | 1 | 0.0078 | 0.0078 | 0.0078 | 0.0078 | 0.0078 | 0.0078 | 98% |
| H–H | 0.749 | 1 | 0.0078 | 0.0078 | 0.0078 | 0.0078 | 0.0078 | 0.0078 | 96% |
| Zn–H | 1.586 | 1 | 0.0099 | 0.0099 | 0.0099 | 0.0100 | 0.0101 | 0.0105 | 81% |
| Zn–H | 1.586 | 1 | 0.0098 | 0.0099 | 0.0099 | 0.0100 | 0.0101 | 0.0105 | 80% |
| Zn–H | 1.618 | 1 | 0.0108 | 0.0108 | 0.0109 | 0.0109 | 0.0112 | 0.0116 | 84% |
| Zn–H | 1.618 | 1 | 0.0108 | 0.0108 | 0.0109 | 0.0110 | 0.0112 | 0.0116 | 84% |
| Zn–H | 1.626 | 1 | 0.0109 | 0.0110 | 0.0110 | 0.0111 | 0.0114 | 0.0118 | 78% |
| Zn–H | 1.627 | 1 | 0.0110 | 0.0110 | 0.0110 | 0.0111 | 0.0114 | 0.0119 | 79% |
| Zn–H | 1.716 | 1 | 0.0134 | 0.0136 | 0.0138 | 0.0142 | 0.0151 | 0.0164 | 74% |
| Zn–H | 1.717 | 1 | 0.0135 | 0.0136 | 0.0139 | 0.0143 | 0.0152 | 0.0165 | 75% |
| Zn–H | 1.751 | 1 | 0.0150 | 0.0151 | 0.0154 | 0.0158 | 0.0170 | 0.0187 | 71% |
| Zn–H | 1.752 | 1 | 0.0151 | 0.0152 | 0.0155 | 0.0159 | 0.0171 | 0.0189 | 71% |
| Zn–H | 1.770 | 1 | 0.0157 | 0.0159 | 0.0163 | 0.0169 | 0.0184 | 0.0206 | 74% |
| Zn–H | 1.770 | 1 | 0.0158 | 0.0159 | 0.0163 | 0.0169 | 0.0184 | 0.0206 | 74% |
| Zn–H | 1.810 | 1 | 0.0172 | 0.0174 | 0.0180 | 0.0188 | 0.0209 | 0.0237 | 65% |
| Zn–H | 1.810 | 1 | 0.0172 | 0.0174 | 0.0180 | 0.0188 | 0.0209 | 0.0237 | 66% |
| Zn–H | 1.867 | 1 | 0.0216 | 0.0217 | 0.0223 | 0.0236 | 0.0270 | 0.0316 | 57% |
| Zn–H | 1.868 | 1 | 0.0216 | 0.0218 | 0.0223 | 0.0236 | 0.0271 | 0.0316 | 57% |
| Rb–H | 2.747 | 1 | 0.0265 | 0.0279 | 0.0311 | 0.0359 | 0.0451 | 0.0555 | 50% |
| Rb–H | 2.748 | 1 | 0.0265 | 0.0280 | 0.0313 | 0.0361 | 0.0454 | 0.0559 | 50% |
| Rb–H | 2.767 | 1 | 0.0250 | 0.0270 | 0.0309 | 0.0361 | 0.0457 | 0.0564 | 47% |
| Rb–H | 2.769 | 1 | 0.0250 | 0.0270 | 0.0310 | 0.0362 | 0.0458 | 0.0566 | 47% |
| Rb–H | 2.874 | 1 | 0.0276 | 0.0301 | 0.0349 | 0.0414 | 0.0531 | 0.0662 | 39% |
| Rb–H | 2.874 | 1 | 0.0276 | 0.0299 | 0.0346 | 0.0409 | 0.0524 | 0.0653 | 40% |
| Rb–H | 2.925 | 1 | 0.0324 | 0.0379 | 0.0479 | 0.0602 | 0.0813 | 0.1037 | 51% |
| Rb–H | 2.930 | 1 | 0.0328 | 0.0384 | 0.0487 | 0.0615 | 0.0831 | 0.1061 | 50% |
| Rb–H | 3.007 | 1 | 0.0378 | 0.0446 | 0.0576 | 0.0739 | 0.1013 | 0.1303 | 31% |
| Rb–H | 3.011 | 1 | 0.0381 | 0.0450 | 0.0581 | 0.0746 | 0.1023 | 0.1316 | 29% |
| Rb–H | 3.109 | 1 | 0.0537 | 0.0599 | 0.0797 | 0.1052 | 0.1473 | 0.1914 | 41% |
| Rb–H | 3.125 | 1 | 0.0551 | 0.0628 | 0.0851 | 0.1133 | 0.1595 | 0.2076 | 40% |
| Rb–H | 3.181 | 1 | 0.0689 | 0.0781 | 0.1108 | 0.1512 | 0.2162 | 0.2833 | 36% |
| Rb–H | 3.181 | 1 | 0.0693 | 0.0790 | 0.1127 | 0.1540 | 0.2205 | 0.2890 | 36% |
| Rb–H | 3.597 | 1 | 0.0417 | 0.0545 | 0.0769 | 0.1028 | 0.1448 | 0.1882 | 17% |
| Rb–H | 3.600 | 1 | 0.0408 | 0.0523 | 0.0727 | 0.0966 | 0.1354 | 0.1758 | 19% |
| Cs–H | 2.861 | 1 | 0.0185 | 0.0215 | 0.0266 | 0.0327 | 0.0427 | 0.0533 | 48% |
| Cs–H | 2.861 | 1 | 0.0184 | 0.0213 | 0.0264 | 0.0324 | 0.0422 | 0.0527 | 47% |
| Cs–H | 2.954 | 1 | 0.0158 | 0.0198 | 0.0261 | 0.0329 | 0.0436 | 0.0547 | 39% |
| Cs–H | 2.956 | 1 | 0.0157 | 0.0197 | 0.0261 | 0.0330 | 0.0437 | 0.0548 | 38% |
| Cs–H | 3.057 | 1 | 0.0173 | 0.0222 | 0.0298 | 0.0376 | 0.0499 | 0.0627 | 22% |
| Cs–H | 3.062 | 1 | 0.0173 | 0.0222 | 0.0297 | 0.0375 | 0.0497 | 0.0625 | 23% |
| Cs–H | 3.068 | 1 | 0.0376 | 0.0401 | 0.0469 | 0.0574 | 0.0762 | 0.0967 | 41% |
| Cs–H | 3.069 | 1 | 0.0287 | 0.0319 | 0.0376 | 0.0451 | 0.0585 | 0.0733 | 32% |
| Cs–H | 3.070 | 1 | 0.0287 | 0.0319 | 0.0376 | 0.0451 | 0.0586 | 0.0734 | 32% |
| Cs–H | 3.080 | 1 | 0.0386 | 0.0432 | 0.0532 | 0.0668 | 0.0904 | 0.1156 | 49% |
| Cs–H | 3.084 | 1 | 0.0292 | 0.0324 | 0.0386 | 0.0466 | 0.0608 | 0.0764 | 41% |
| Cs–H | 3.092 | 1 | 0.0293 | 0.0328 | 0.0392 | 0.0475 | 0.0621 | 0.0781 | 41% |
| Cs–H | 3.099 | 1 | 0.0296 | 0.0338 | 0.0411 | 0.0503 | 0.0663 | 0.0837 | 30% |
| Cs–H | 3.106 | 1 | 0.0299 | 0.0344 | 0.0422 | 0.0520 | 0.0688 | 0.0871 | 29% |
| Cs–H | 3.107 | 1 | 0.0365 | 0.0394 | 0.0466 | 0.0570 | 0.0758 | 0.0963 | 48% |
| Cs–H | 3.120 | 1 | 0.0385 | 0.0425 | 0.0518 | 0.0648 | 0.0874 | 0.1116 | 38% |
| Cs–H | 3.138 | 1 | 0.0318 | 0.0364 | 0.0450 | 0.0558 | 0.0745 | 0.0946 | 31% |
| Cs–H | 3.146 | 1 | 0.0320 | 0.0374 | 0.0469 | 0.0587 | 0.0788 | 0.1004 | 33% |
| Cs–H | 3.253 | 1 | 0.0549 | 0.0589 | 0.0758 | 0.0990 | 0.1380 | 0.1789 | 30% |
| Cs–H | 3.266 | 1 | 0.0233 | 0.0322 | 0.0451 | 0.0588 | 0.0806 | 0.1033 | 11% |
| Cs–H | 3.274 | 1 | 0.0230 | 0.0310 | 0.0428 | 0.0554 | 0.0755 | 0.0965 | 15% |
| Cs–H | 3.276 | 1 | 0.0555 | 0.0611 | 0.0801 | 0.1054 | 0.1476 | 0.1918 | 25% |
| Cs–H | 3.313 | 1 | 0.0660 | 0.0811 | 0.1182 | 0.1624 | 0.2331 | 0.3057 | 25% |
| Cs–H | 3.318 | 1 | 0.0580 | 0.0635 | 0.0843 | 0.1118 | 0.1573 | 0.2046 | 25% |
| Cs–H | 3.319 | 1 | 0.0582 | 0.0637 | 0.0847 | 0.1125 | 0.1583 | 0.2060 | 30% |
| Cs–H | 3.350 | 1 | 0.0682 | 0.0808 | 0.1168 | 0.1602 | 0.2297 | 0.3013 | 23% |
| Cs–H | 3.476 | 1 | 0.0738 | 0.1016 | 0.1589 | 0.2238 | 0.3254 | 0.4290 | 18% |
| Cs–H | 3.528 | 1 | 0.0775 | 0.0968 | 0.1482 | 0.2077 | 0.3013 | 0.3968 | 16% |
| H–Au | 1.732 | 1 | 0.0113 | 0.0113 | 0.0114 | 0.0116 | 0.0120 | 0.0127 | 72% |
| H–Au | 1.732 | 1 | 0.0112 | 0.0113 | 0.0114 | 0.0116 | 0.0120 | 0.0127 | 72% |

Where a shell is narrow, a measurement sees its thermal σ² and the static variance of its lengths added together. By kind, and split at any gap of over 0.2 Å, these are:

| Pair | Contacts in the primitive cell | Mean length (Å) | Static variance (Å²) | Thermal σ² at 20 K (Å²) | At 300 K | Range of lengths (Å) | Range of σ² at 300 K |
| --- | --- | --- | --- | --- | --- | --- | --- |
| H–H | 3 | 0.748 | 0.0000 | 0.0078 | 0.0078 | 0.748 to 0.749 | 0.0078 to 0.0078 |
| Zn–H | 16 | 1.718 | 0.0088 | 0.0143 | 0.0152 | 1.586 to 1.868 | 0.0100 to 0.0236 |
| Rb–H from 2.75 Å | 14 | 2.946 | 0.0236 | 0.0390 | 0.0729 | 2.747 to 3.181 | 0.0359 to 0.1540 |
| Rb–H from 3.60 Å | 2 | 3.599 | 0.0000 | 0.0413 | 0.0997 | 3.597 to 3.600 | 0.0966 to 0.1028 |
| Cs–H | 28 | 3.154 | 0.0260 | 0.0376 | 0.0768 | 2.861 to 3.528 | 0.0324 to 0.2238 |
| H–Au | 2 | 1.732 | 0.0000 | 0.0113 | 0.0116 | 1.732 to 1.732 | 0.0116 to 0.0116 |

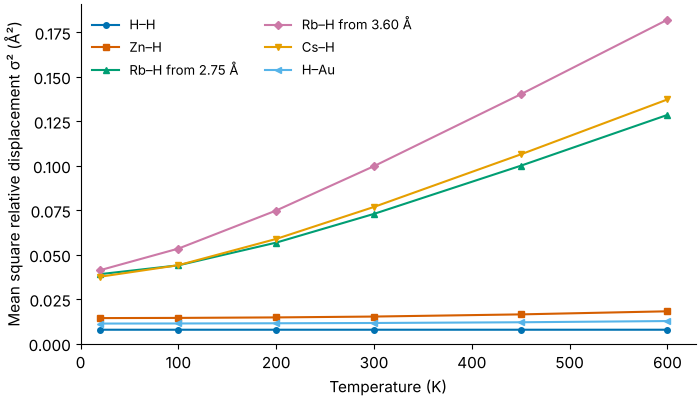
The mean σ² of each kind of near contact in S34. A stiff bond has a small value that rises slowly.

#### Pair distribution

Every pair within 13.5 Å adds a Gaussian of variance σ² at its distance. With ρᵢⱼ(r) the pairs of two elements per Å and per atom, each counted from both of its atoms, ρ the atoms per Å³ and w an element's weight, G(r) = Σ wᵢ·wⱼ·ρᵢⱼ(r)/(⟨w⟩²·r) − 4πr·ρ. Here ρ = 1/16.527. For X-rays w is taken as the atomic number. At 300 K, in 1/Å²:

| r (Å) | X-rays |
| --- | --- |
| 1.20 | −0.91 |
| 1.30 | −0.99 |
| 1.40 | −1.05 |
| 1.50 | −1.06 |
| 1.60 | −1.04 |
| 1.70 | −1.08 |
| 1.80 | −1.20 |
| 1.90 | −1.36 |
| 2.00 | −1.49 |
| 2.10 | −1.59 |
| 2.20 | −1.66 |
| 2.30 | −1.69 |
| 2.40 | −0.96 |
| 2.50 | 3.24 |
| 2.60 | 6.86 |
| 2.70 | 3.19 |
| 2.80 | 0.01 |
| 2.90 | −0.74 |
| 3.00 | −0.58 |
| 3.10 | −0.86 |
| 3.20 | −1.48 |
| 3.30 | −1.55 |
| 3.40 | −0.89 |
| 3.50 | 0.33 |
| 3.60 | 1.54 |
| 3.70 | 1.97 |
| 3.80 | 1.41 |
| 3.90 | 0.29 |
| 4.00 | −0.63 |
| 4.10 | −0.82 |
| 4.20 | −0.54 |
| 4.30 | −0.44 |
| 4.40 | −0.55 |
| 4.50 | −0.38 |
| 4.60 | 0.20 |
| 4.70 | 0.77 |
| 4.80 | 0.62 |
| 4.90 | −0.11 |
| 5.00 | −0.52 |
| 5.10 | −0.55 |
| 5.20 | −0.54 |
| 5.30 | −0.69 |
| 5.40 | −0.92 |
| 5.50 | −1.10 |
| 5.60 | −1.20 |
| 5.70 | −1.19 |
| 5.80 | −0.97 |
| 5.90 | −0.50 |
| 6.00 | 0.11 |
| 6.10 | 0.73 |
| 6.20 | 0.97 |
| 6.30 | 0.46 |
| 6.40 | −0.50 |
| 6.50 | −1.17 |
| 6.60 | −1.33 |
| 6.70 | −1.16 |
| 6.80 | −0.80 |
| 6.90 | −0.28 |
| 7.00 | 0.31 |
| 7.10 | 0.81 |
| 7.20 | 0.98 |
| 7.30 | 0.72 |
| 7.40 | 0.24 |
| 7.50 | −0.06 |
| 7.60 | 0.02 |
| 7.70 | 0.23 |
| 7.80 | 0.03 |
| 7.90 | −0.53 |
| 8.00 | −0.82 |

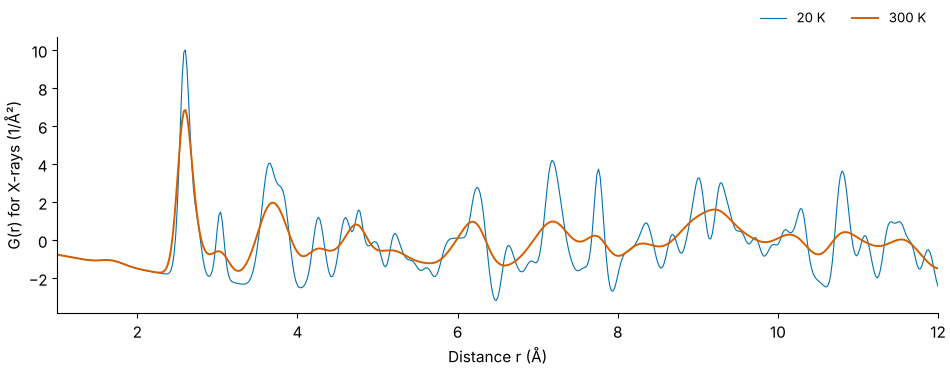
The reduced pair distribution function of S34 at 20 and 300 K, weighted for X-rays. The peaks' widths come from harmonic vibration alone, with no instrument's blur.

#### Kinetic energies and isotopes

An atom's kinetic energy K is half of its share of every mode's energy, and its mean force constant is its mass times its mean square angular frequency. K exceeds the classical 3kT/2 by an amount that, when hot, goes as the force constant over the mass, so among one element's sites the stiffest draws the heavy isotopes most. Modes too soft to count elsewhere are given their classical energy here. For a nominal isotope one unit heavier than the element's mean mass m, whether or not it has one, ln β = (K/kT − 3/2)/(m + 1), to first order in the mass. For the first site below at 300 K that is (105.102/25.852 − 1.5)/(1.01 + 1) = 1277.66×10⁻³. Between two phases at equilibrium the difference of their 1000 ln β is the vibrational part of the fractionation, per thousand. In the heaviest elements the nucleus's size matters more.

| Element | Atoms | Nearest neighbour (Å) | K at 20 K (meV) | K at 300 K | K at 600 K | Force constant (N/m) | 1000 ln β at 300 K | At 600 K |
| --- | --- | --- | --- | --- | --- | --- | --- | --- |
| H | 1 | 0.748 | 89.874 | 105.102 | 134.435 | 188 | 1277.66 | 547.85 |
| H | 1 | 0.748 | 86.644 | 103.813 | 133.841 | 187 | 1252.82 | 542.14 |
| H | 1 | 0.749 | 93.663 | 107.597 | 135.790 | 190 | 1325.71 | 560.91 |
| H | 1 | 0.748 | 89.273 | 104.942 | 134.369 | 188 | 1274.56 | 547.22 |
| H | 1 | 0.748 | 87.616 | 104.193 | 134.061 | 188 | 1260.14 | 544.25 |
| H | 1 | 0.749 | 93.081 | 107.263 | 135.613 | 189 | 1319.28 | 559.20 |
| H | 1 | 1.752 | 90.306 | 93.287 | 111.612 | 61 | 1050.05 | 328.03 |
| H | 1 | 1.716 | 90.758 | 94.049 | 112.483 | 63 | 1064.73 | 336.41 |
| H | 1 | 1.618 | 83.889 | 89.462 | 110.987 | 63 | 976.36 | 322.00 |
| H | 1 | 1.751 | 90.495 | 93.464 | 111.744 | 61 | 1053.47 | 329.29 |
| H | 1 | 1.717 | 90.665 | 93.954 | 112.401 | 63 | 1062.89 | 335.62 |
| H | 1 | 1.618 | 83.674 | 89.274 | 110.837 | 62 | 972.74 | 320.56 |
| H | 1 | 1.732 | 86.852 | 91.899 | 112.316 | 65 | 1023.31 | 334.80 |
| H | 1 | 1.586 | 84.955 | 91.586 | 113.666 | 70 | 1017.28 | 347.81 |
| H | 1 | 1.626 | 87.586 | 91.866 | 112.210 | 65 | 1022.67 | 333.79 |
| H | 1 | 1.732 | 86.703 | 91.804 | 112.264 | 65 | 1021.47 | 334.30 |
| H | 1 | 1.586 | 84.420 | 91.267 | 113.504 | 70 | 1011.14 | 346.25 |
| H | 1 | 1.627 | 87.551 | 91.821 | 112.163 | 64 | 1021.80 | 333.33 |
| Zn | 1 | 1.618 | 13.854 | 41.186 | 78.890 | 147 | 1.40 | 0.39 |
| Zn | 1 | 1.586 | 13.179 | 41.119 | 78.888 | 150 | 1.36 | 0.39 |
| Zn | 1 | 1.626 | 13.119 | 40.826 | 78.679 | 123 | 1.19 | 0.33 |
| Zn | 1 | 1.618 | 13.847 | 41.184 | 78.888 | 147 | 1.40 | 0.39 |
| Zn | 1 | 1.627 | 13.118 | 40.826 | 78.679 | 123 | 1.19 | 0.33 |
| Zn | 1 | 1.586 | 13.146 | 41.112 | 78.884 | 150 | 1.36 | 0.39 |
| Rb | 1 | 2.748 | 6.258 | 39.175 | 77.757 | 27 | 0.18 | 0.05 |
| Rb | 1 | 2.747 | 6.265 | 39.176 | 77.758 | 28 | 0.18 | 0.05 |
| Cs | 1 | 2.861 | 5.528 | 39.071 | 77.704 | 31 | 0.08 | 0.02 |
| Cs | 1 | 2.861 | 5.555 | 39.072 | 77.705 | 32 | 0.09 | 0.02 |
| Au | 1 | 1.732 | 8.490 | 39.657 | 78.020 | 150 | 0.17 | 0.05 |
| Au | 1 | 1.732 | 8.491 | 39.658 | 78.020 | 150 | 0.17 | 0.05 |

### Limits

The motion is harmonic, so the peaks are symmetric. These values have no error bar of their own. For these phonons DFT's structure of S34 was relaxed afresh in the learned potential, which changed it by 0.3% in volume and up to 0.34 Å in an atom's place. The phonons are those of the result, which can differ from the search's structure too. No separate long-range electric term is added to the phonons, so the splitting of longitudinal from transverse optical modes is missing at Γ and rough near it. No G(r) is given for neutrons, since the mean scattering length that divides it is near zero or isn't tabulated. Hydrogen's ln β is rough, since it is first order in a mass that doubles.

## Optical properties of CsRbZn3AuH9 in polymorph S34

It is one ordered structure, in space group P1.

#### Set-up

The cell has 30 atoms, and these vectors in Å, which fix the axes x, y and z and all fractional coordinates: a₁ = (7.0285, -0.0205, -0.0036); a₂ = (0.3920, 7.8087, -0.0458); a₃ = (2.5165, 0.4346, 9.0015). The ground state is that of r²SCAN+rVV10 in VASP, at 600 eV on a 4×3×3 mesh, with 164 valence electrons.

```
       N       E                     dE             d eps       ncg     rms          rms(c)
DAV:   1    -0.300513184950E+03   -0.30051E+03   -0.84882E+00  7122   0.598E+01    0.236E+01
DAV:   2    -0.299644067493E+03    0.86912E+00   -0.22836E+00  7086   0.447E+01    0.164E+01
DAV:   3    -0.299680569103E+03   -0.36502E-01   -0.14264E+00  7779   0.164E+01    0.517E+00
DAV:   4    -0.299643189669E+03    0.37379E-01   -0.41348E-01  7644   0.135E+01    0.209E+00
DAV:   5    -0.299638728356E+03    0.44613E-02   -0.79636E-02  7590   0.589E+00    0.129E+00
DAV:   6    -0.299641449412E+03   -0.27211E-02   -0.33434E-02  7968   0.235E+00    0.159E+00
DAV:   7    -0.299641201423E+03    0.24799E-03   -0.55003E-03  8148   0.949E-01    0.113E+00
DAV:   8    -0.299641283437E+03   -0.82013E-04   -0.18352E-03  8373   0.607E-01    0.854E-01
DAV:   9    -0.299641112510E+03    0.17093E-03   -0.14105E-03  7743   0.991E-01    0.405E-01
DAV:  10    -0.299641144051E+03   -0.31541E-04   -0.58325E-04  8301   0.215E-01    0.146E-01
DAV:  11    -0.299641148898E+03   -0.48472E-05   -0.11142E-04  7572   0.985E-02    0.989E-02
DAV:  12    -0.299641150758E+03   -0.18602E-05   -0.14476E-05  4206   0.328E-02
   1 F= -.29964115E+03 E0= -.29964115E+03  d E =-.228349E-21
```

Its density was then held while many empty bands were found on other meshes. ε₂ is the sum of the squared dipoles of all the vertical transitions at each energy, broadened by Gaussians of 0.1 eV, since tetrahedra need too much memory in so large a cell. This treats electrons and holes as independent, so it has no excitons, no local fields and no transitions that need a phonon. These are the optical run's main settings.

```
ENCUT = 600
NBANDS = 231
ISMEAR = 0
SIGMA = 0.1
METAGGA = R2SCAN
LUSE_VDW = True
BPARAM = 11.95
CPARAM = 0.0093
ICHARG = 11
LOPTICS = True
OMEGAMAX = 120
NEDOS = 12001
CSHIFT = 1e-06
```

#### Convergence

Both meshes are moved off Γ by half a step, along each axis that has more than one point. A point that lies right on a light band's edge gives that edge too much weight. Here the edge isn't at Γ, so the mesh whose least direct gap is nearer the true one may overshoot, and the other fall short.

On the 4×4×4 mesh VASP's real part begins with the static tensor:

```
  frequency dependent      REAL DIELECTRIC FUNCTION (independent particle, no local field effects) density-density
     E(ev)        X           Y           Z
    0.000000    3.809648    6.822419    4.439243
```

On the 6×6×5 mesh VASP's real part begins with the static tensor:

```
  frequency dependent      REAL DIELECTRIC FUNCTION (independent particle, no local field effects) density-density
     E(ev)        X           Y           Z
    0.000000    3.822703    9.919128    4.455843
```

| Mesh | Distinct points | Bands | Complete to (eV) | Least direct gap (eV) | ε₁(0) along x | Along y | Along z | Mean |
| --- | --- | --- | --- | --- | --- | --- | --- | --- |
| 4×4×4 | 32 | 240 | 22.95 | 1.441 | 3.809 | 6.812 | 4.438 | 5.020 |
| 6×6×5 | 90 | 240 | 22.7 | 1.152 | 3.822 | 9.892 | 4.455 | 6.056 |

A run is complete up to its top band's lowest level, measured from the valence top. VASP rounds the number of bands up to suit its processors, so two meshes can have unlike numbers. The finer mesh is the one used from here on. As a check, the static limit was also summed directly from the dipoles at the mesh's points, as ε = 1 + (8π e²/V) Σ w r²/ΔE, where r² is the squared dipole as a mean over x, y and z, with e² = 14.400 eV Å, V = 494.32 Å³ and w each point's weight with its spins. That gives 6.059, against 6.066 from VASP. Up to 20 eV, where both runs are complete, this sum is 4.919 on the coarser mesh and 5.957 on the finer. The table shows how this sum and the oscillator strengths build up with the transitions' energy.

| Up to (eV) | ε₁(0) so far | Electrons' worth of strength |
| --- | --- | --- |
| 2 | 3.016 | 1.19 |
| 3 | 3.203 | 1.66 |
| 4 | 3.602 | 3.51 |
| 5 | 4.159 | 7.59 |
| 6 | 4.679 | 13.16 |
| 7 | 4.989 | 17.79 |
| 8 | 5.167 | 21.35 |
| 9 | 5.299 | 24.75 |
| 10 | 5.394 | 27.81 |
| 12 | 5.555 | 34.78 |
| 14 | 5.703 | 43.77 |
| 16 | 5.819 | 53.06 |
| 18 | 5.899 | 61.29 |
| 20 | 5.957 | 68.84 |
| 22 | 5.995 | 74.77 |
| 24 | 6.020 | 79.44 |
| 26 | 6.037 | 83.24 |
| 28 | 6.048 | 86.18 |
| 30 | 6.054 | 87.87 |
| all | 6.059 | 91.46 |

A complete set of bands would give about the cell's 164 electrons, so 73 are missing, all in transitions above 22.7 eV. One electron's strength at the energy ΔE adds (4π e² ħ²/mV)/ΔE² = 2.79 eV²/ΔE² to the static permittivity. So the permittivity here is too low, by at most 73 × 2.79/22.7² = 0.39, and by less as far as those transitions lie higher.

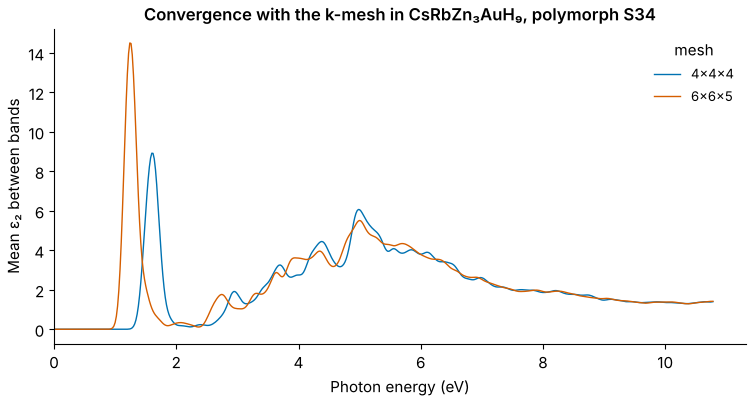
The mean ε₂ of transitions between bands on each k-mesh, as calculated, with no shift and no further smoothing.

#### The gap

The band edges were sought on the finer mesh and in a further run at the held density, at Γ and at the band edges' own points. These are VASP's levels in eV round the gap, where the edges and the least direct gap lie.

```
 k-point     2 :       0.0000   -0.5000   -0.5000
  band No.  band energies     occupation
     81       0.2853      2.00000
     82       2.0404      2.00000
     83       2.8396      0.00000
     84       3.5094      0.00000
 k-point     3 :      -0.5000   -0.5000   -0.5000
  band No.  band energies     occupation
     81       0.2864      2.00000
     82       1.9871      2.00000
     83       2.8151      0.00000
     84       3.2908      0.00000
```

So r²SCAN+rVV10 has the valence top at (0, -0.5, -0.5) and the conduction bottom at (-0.5, -0.5, -0.5), and its gap is 2.8151 − 2.0404 = 0.775 eV. The least direct gap is 0.799 eV, at (0, -0.5, -0.5).

A semilocal functional tends to make gaps too narrow, so the levels were calculated again in the hybrid HSE06. A gap needs fewer k-points than a spectrum does. It was run at 500 eV on a 3×3×2 mesh, with the band edges' own points added at no weight where the mesh lacks them. r²SCAN was run first with the same settings and no rVV10, to give the starting orbitals and a gap to compare with.

```
 k-point    11 :       0.0000   -0.5000   -0.5000
  band No.  band energies     occupation
     81       0.3154      2.00000
     82       2.0840      0.00000
     83       2.8870      0.00000
     84       3.5881      0.00000
 k-point    12 :      -0.5000   -0.5000   -0.5000
  band No.  band energies     occupation
     81       0.3165      2.00000
     82       2.0329      0.00000
     83       2.8612      0.00000
     84       3.3477      0.00000
```

Filled bands are counted from the number of electrons, so the lower half of each point's levels is filled. VASP prints other occupations for some, since it smears them, and points of no weight don't set its Fermi level.

Its gap is 2.8612 − 2.0840 = 0.777 eV, and its least direct gap among these few points 0.803 eV. The hybrid then took these settings and cycles.

```
ENCUT = 500
NBANDS = 95
GGA = PE
LHFCALC = True
HFSCREEN = 0.20787
PRECFOCK = Fast
```

```
       N       E                     dE             d eps       ncg     rms          rms(c)
DAV:   1    -0.949114576405E+02   -0.94911E+02   -0.22410E+00  3790   0.464E+01    0.150E+01
DAV:   2    -0.950281201488E+02   -0.11666E+00   -0.12507E+00  3760   0.888E+00    0.157E+01
DAV:   3    -0.950242266093E+02    0.38935E-02   -0.73096E-02  3770   0.465E+00    0.130E+01
DAV:   4    -0.950237704405E+02    0.45617E-03   -0.17821E-02  3720   0.200E+00    0.101E+01
DAV:   5    -0.950239300952E+02   -0.15965E-03   -0.32305E-03  2680   0.639E-01    0.759E+00
DAV:   6    -0.950239284568E+02    0.16384E-05   -0.10710E-03  1835   0.258E-01    0.578E+00
DAV:   7    -0.950239103214E+02    0.18135E-04   -0.32456E-04  1495   0.198E-01
   1 F= -.95023910E+02 E0= -.95023910E+02  d E =-.233197E-60
```

These are its levels at every point that was run.

```
 k-point     1 :       0.0000    0.0000    0.0000
  band No.  band energies     occupation
     81       0.1093      2.00000
     82       0.3994      2.00000
     83       3.7663      0.00000
     84       4.6809      0.00000
 k-point     2 :       0.3333    0.0000    0.0000
  band No.  band energies     occupation
     81       0.1941      2.00000
     82       0.3519      2.00000
     83       3.4884      0.00000
     84       4.1885      0.00000
 k-point     3 :       0.0000    0.3333    0.0000
  band No.  band energies     occupation
     81      -0.0945      2.00000
     82       1.4135      2.00000
     83       3.6576      0.00000
     84       3.7780      0.00000
 k-point     4 :       0.3333    0.3333    0.0000
  band No.  band energies     occupation
     81      -0.0132      2.00000
     82       1.3978      2.00000
     83       3.4556      0.00000
     84       3.6209      0.00000
 k-point     5 :      -0.3333    0.3333    0.0000
  band No.  band energies     occupation
     81      -0.0528      2.00000
     82       1.3766      2.00000
     83       3.3980      0.00000
     84       3.6406      0.00000
 k-point     6 :       0.0000    0.0000    0.5000
  band No.  band energies     occupation
     81       0.0658      2.00000
     82       0.3201      2.00000
     83       3.8158      0.00000
     84       4.1731      0.00000
 k-point     7 :       0.3333    0.0000    0.5000
  band No.  band energies     occupation
     81       0.0257      2.00000
     82       0.2817      2.00000
     83       3.4421      0.00000
     84       4.3443      0.00000
 k-point     8 :       0.0000    0.3333    0.5000
  band No.  band energies     occupation
     81      -0.0284      2.00000
     82       1.4593      2.00000
     83       3.5901      0.00000
     84       3.8013      0.00000
 k-point     9 :       0.3333    0.3333    0.5000
  band No.  band energies     occupation
     81      -0.0333      2.00000
     82       1.4240      2.00000
     83       3.4747      0.00000
     84       3.7699      0.00000
 k-point    10 :      -0.3333    0.3333    0.5000
  band No.  band energies     occupation
     81      -0.0402      2.00000
     82       1.3997      2.00000
     83       3.4853      0.00000
     84       3.6068      0.00000
 k-point    11 :       0.0000   -0.5000   -0.5000
  band No.  band energies     occupation
     81       0.0052      2.00000
     82       2.0070      0.00000
     83       2.9979      0.00000
     84       3.7987      0.00000
 k-point    12 :      -0.5000   -0.5000   -0.5000
  band No.  band energies     occupation
     81       0.0117      2.00000
     82       1.9546      0.00000
     83       2.9739      0.00000
     84       3.5060      0.00000
```

The valence top lies at (0, -0.5, -0.5) and the conduction bottom at (-0.5, -0.5, -0.5), so the gap is 2.9739 − 2.0070 = 0.967 eV. Among these points the least direct gap is 0.991 eV, at (0, -0.5, -0.5). At the same settings the hybrid thus changes the gap by +0.190 eV. Those settings, with no rVV10, a lower cutoff and fewer points, take the gap from r²SCAN+rVV10's 0.775 to 0.777 eV, which no error bar here covers. Against the gap of the spectrum's own bands, HSE06's lies 0.9669 − 0.7747 = 0.1922 eV higher. Moving all their empty levels up by that puts their least direct gap at 0.799 + 0.192 = 0.99 eV.

For an error bar both were run again on a 2×2×2 mesh. First r²SCAN, then HSE06:

```
 k-point     7 :       0.0000    0.5000    0.5000
  band No.  band energies     occupation
     81       0.3245      2.00000
     82       2.0786      2.00000
     83       2.8815      0.00000
     84       3.5947      0.00000
 k-point     8 :       0.5000    0.5000    0.5000
  band No.  band energies     occupation
     81       0.3250      2.00000
     82       2.0279      2.00000
     83       2.8574      0.00000
     84       3.3518      0.00000
```

```
 k-point     7 :       0.0000    0.5000    0.5000
  band No.  band energies     occupation
     81       0.0146      2.00000
     82       1.9416      2.00000
     83       3.0511      0.00000
     84       3.8054      0.00000
 k-point     8 :       0.5000    0.5000    0.5000
  band No.  band energies     occupation
     81       0.0202      2.00000
     82       1.8898      2.00000
     83       3.0262      0.00000
     84       3.5165      0.00000
```

Here the gaps are 2.8574 − 2.0786 = 0.779 eV and 3.0262 − 1.9416 = 1.085 eV, so the hybrid's change is +0.306 eV. HSE06's gaps on the two meshes differ by |0.9669 − 1.0846| = 0.1177 eV.

Heavy atoms' orbitals make up part of the band edges, so r²SCAN was also run with spinors and spin–orbit coupling, self-consistently on a 2×2×2 mesh with the band edges' own points added. These are the edges without the coupling, and then with it, where each level holds one electron.

```
 k-point     7 :       0.0000    0.5000    0.5000
  band No.  band energies     occupation
     81       0.1219      2.00000
     82       1.8761      2.00000
     83       2.6787      0.00000
     84       3.3907      0.00000
 k-point     8 :       0.5000    0.5000    0.5000
  band No.  band energies     occupation
     81       0.1223      2.00000
     82       1.8251      2.00000
     83       2.6545      0.00000
     84       3.1490      0.00000
```

```
 k-point     7 :       0.0000    0.5000    0.5000
  band No.  band energies     occupation
    161       0.1189      1.00000
    162       0.1189      1.00000
    163       1.8655      1.00000
    164       1.8655      1.00000
    165       2.6724      0.00000
    166       2.6724      0.00000
    167       3.3916      0.00000
    168       3.3916      0.00000
 k-point     8 :       0.5000    0.5000    0.5000
  band No.  band energies     occupation
    161       0.1190      1.00000
    162       0.1190      1.00000
    163       1.8128      1.00000
    164       1.8128      1.00000
    165       2.6407      0.00000
    166       2.6407      0.00000
    167       3.1575      0.00000
    168       3.1575      0.00000
```

The gap goes from 2.6545 − 1.8761 = 0.778 eV to 2.6407 − 1.8655 = 0.775 eV, a change of -0.003 eV. Added to HSE06's gap, that gives 0.96 eV. The spectrum below leaves the coupling out.

#### Which transitions are allowed

A transition's oscillator strength along an axis is f = ΔE |r|² / (ħ²/2m), with r the dipole between its two states, read from VASP's file WAVEDER. It is added up over degenerate levels, for one spin. ħ²/2m is 3.810 eV Å². Here and below, physical constants are CODATA's. V1 is the highest filled band and C1 the lowest empty one. Here a transition counts as allowed if f reaches 0.05 along some axis, as forbidden if it stays under 0.001, and as weak in between. These are the lowest at the points of the further run, among those from at most the 11 highest filled bands to at most the 7 lowest empty ones, with r²SCAN+rVV10's own energies.

At (-0.25, -0.417, 0.3):

| ΔE (eV) | From | To | r² along x, y, z (Å²) | f along x | f along y | f along z | Kind |
| --- | --- | --- | --- | --- | --- | --- | --- |
| 1.151 | V1 (Zn p 36%, Au p 28% and Zn s 11%) | C1 (Zn p 28%, Au d 26%, Zn s 16% and Au p 10%) | 0.1000, 16.7202, 0.0454 | 0.0302 | 5.0534 | 0.0137 | allowed |
| 1.529 | V1 (Zn p 36%, Au p 28% and Zn s 11%) | C2 (Au p 26%, Zn p 19%, H s 11% and Zn d 10%) | 0.0005, 1.0176, 0.0164 | 0.0002 | 0.4084 | 0.0066 | allowed |
| 1.865 | V1 (Zn p 36%, Au p 28% and Zn s 11%) | C3 (Zn p 29% and Au p 12%) | 0.0008, 0.4728, 0.0132 | 0.0004 | 0.2314 | 0.0065 | allowed |
| 2.728 | V2 (H s 26%, Zn p 26%, Au d 17%, Au p 13% and Zn d 11%) | C1 (Zn p 28%, Au d 26%, Zn s 16% and Au p 10%) | 0.0147, 0.0992, 0.5610 | 0.0105 | 0.0710 | 0.4017 | allowed |
| 2.787 | V1 (Zn p 36%, Au p 28% and Zn s 11%) | C4 (Zn s 23%, H s 13%, Zn p 12% and Cs d 12%) | 0.2268, 0.0530, 0.2095 | 0.1659 | 0.0388 | 0.1532 | allowed |
| 2.965 | V1 (Zn p 36%, Au p 28% and Zn s 11%) | C5 (Zn s 14%, H s 12%, Cs d 11% and Zn p 10%) | 0.0406, 0.2980, 0.0624 | 0.0316 | 0.2319 | 0.0486 | allowed |
| 2.980 | V3 (H s 27%, Zn p 25%, Au d 16%, Zn d 11% and Au p 11%) | C1 (Zn p 28%, Au d 26%, Zn s 16% and Au p 10%) | 0.0316, 0.0072, 0.3182 | 0.0247 | 0.0056 | 0.2488 | allowed |
| 3.106 | V2 (H s 26%, Zn p 26%, Au d 17%, Au p 13% and Zn d 11%) | C2 (Au p 26%, Zn p 19%, H s 11% and Zn d 10%) | 0.0818, 0.0832, 0.1778 | 0.0667 | 0.0678 | 0.1449 | allowed |
| 3.250 | V1 (Zn p 36%, Au p 28% and Zn s 11%) | C6 (Zn s 19%, Cs d 14% and H s 12%) | 0.0110, 1.2772, 0.0087 | 0.0094 | 1.0894 | 0.0074 | allowed |
| 3.318 | V1 (Zn p 36%, Au p 28% and Zn s 11%) | C7 (Zn s 24%, Cs d 16% and Au d 11%) | 0.0984, 0.4147, 0.5672 | 0.0857 | 0.3612 | 0.4939 | allowed |
| 3.357 | V3 (H s 27%, Zn p 25%, Au d 16%, Zn d 11% and Au p 11%) | C2 (Au p 26%, Zn p 19%, H s 11% and Zn d 10%) | 0.0194, 0.0069, 0.0034 | 0.0171 | 0.0061 | 0.0030 | weak |
| 3.442 | V2 (H s 26%, Zn p 26%, Au d 17%, Au p 13% and Zn d 11%) | C3 (Zn p 29% and Au p 12%) | 0.0039, 0.0085, 0.0215 | 0.0035 | 0.0076 | 0.0194 | weak |

At (0, -0.5, -0.5):

| ΔE (eV) | From | To | r² along x, y, z (Å²) | f along x | f along y | f along z | Kind |
| --- | --- | --- | --- | --- | --- | --- | --- |
| 0.799 | V1 (Zn p 39%, Au p 33% and Zn s 11%) | C1 (Au d 31%, Zn p 28% and Zn s 16%) | 0.4752, 65.2513, 0.0016 | 0.0997 | 13.6874 | 0.0003 | allowed |
| 1.469 | V1 (Zn p 39%, Au p 33% and Zn s 11%) | C2 (Au p 30%, Zn p 20%, Zn d 11% and H s 10%) | 0.2082, 0.0096, 0.0117 | 0.0803 | 0.0037 | 0.0045 | allowed |
| 1.547 | V1 (Zn p 39%, Au p 33% and Zn s 11%) | C3 (Zn p 26% and Au d 10%) | 0.0006, 0.0002, 0.0000 | 0.0002 | 0.0001 | 0.0000 | forbidden |
| 2.554 | V2 (H s 26%, Zn p 25%, Au d 17%, Au p 12% and Zn d 11%) | C1 (Au d 31%, Zn p 28% and Zn s 16%) | 0.0213, 0.1152, 0.7748 | 0.0143 | 0.0772 | 0.5194 | allowed |
| 2.845 | V1 (Zn p 39%, Au p 33% and Zn s 11%) | C4 (Zn s 22%, H s 12% and Zn p 11%) | 0.0000, 0.0000, 0.0000 | 0.0000 | 0.0000 | 0.0000 | forbidden |
| 2.881 | V3 (H s 26%, Zn p 24%, Au d 18%, Au p 12% and Zn d 11%) | C1 (Au d 31%, Zn p 28% and Zn s 16%) | 0.0000, 0.0000, 0.0000 | 0.0000 | 0.0000 | 0.0000 | forbidden |
| 2.926 | V1 (Zn p 39%, Au p 33% and Zn s 11%) | C5 (H s 23%, Cs d 17%, Zn s 13% and Zn p 12%) | 0.2450, 0.0150, 0.3592 | 0.1882 | 0.0115 | 0.2758 | allowed |
| 3.051 | V1 (Zn p 39%, Au p 33% and Zn s 11%) | C6 (Zn s 24%, Au s 17%, Cs d 12% and Au d 11%) | 0.0199, 3.2029, 0.2939 | 0.0159 | 2.5650 | 0.2354 | allowed |
| 3.120 | V1 (Zn p 39%, Au p 33% and Zn s 11%) | C7 (Cs d 33%, Zn p 14% and Cs s 11%) | 0.0002, 0.0012, 0.0005 | 0.0001 | 0.0010 | 0.0004 | forbidden |
| 3.224 | V2 (H s 26%, Zn p 25%, Au d 17%, Au p 12% and Zn d 11%) | C2 (Au p 30%, Zn p 20%, Zn d 11% and H s 10%) | 0.0246, 0.1309, 0.0992 | 0.0208 | 0.1108 | 0.0840 | allowed |
| 3.302 | V2 (H s 26%, Zn p 25%, Au d 17%, Au p 12% and Zn d 11%) | C3 (Zn p 26% and Au d 10%) | 0.0001, 0.0004, 0.0002 | 0.0001 | 0.0003 | 0.0002 | forbidden |
| 3.551 | V3 (H s 26%, Zn p 24%, Au d 18%, Au p 12% and Zn d 11%) | C2 (Au p 30%, Zn p 20%, Zn d 11% and H s 10%) | 0.0001, 0.0008, 0.0017 | 0.0001 | 0.0007 | 0.0016 | weak |

At (-0.5, -0.5, -0.5):

| ΔE (eV) | From | To | r² along x, y, z (Å²) | f along x | f along y | f along z | Kind |
| --- | --- | --- | --- | --- | --- | --- | --- |
| 0.828 | V1 (Zn p 38%, Au p 33% and Zn s 11%) | C1 (Au d 30%, Zn p 27% and Zn s 16%) | 0.0075, 62.2950, 0.0127 | 0.0016 | 13.5382 | 0.0028 | allowed |
| 1.304 | V1 (Zn p 38%, Au p 33% and Zn s 11%) | C2 (Au p 28%, Zn p 14%, H s 12%, Zn d 12% and Rb s 11%) | 0.2541, 2.6615, 0.0644 | 0.0869 | 0.9107 | 0.0220 | allowed |
| 1.899 | V1 (Zn p 38%, Au p 33% and Zn s 11%) | C3 (Zn p 29% and Au p 16%) | 0.0000, 0.0001, 0.0000 | 0.0000 | 0.0000 | 0.0000 | forbidden |
| 2.339 | V1 (Zn p 38%, Au p 33% and Zn s 11%) | C4 (Zn s 27%, Au p 12% and Rb d 11%) | 0.0077, 0.0254, 0.0867 | 0.0047 | 0.0156 | 0.0532 | allowed |
| 2.369 | V1 (Zn p 38%, Au p 33% and Zn s 11%) | C5 (Zn s 36%, Cs d 15%, Zn p 12% and Au d 10%) | 0.1372, 0.4590, 1.5012 | 0.0853 | 0.2853 | 0.9332 | allowed |
| 2.529 | V2 (H s 26%, Zn p 26%, Au d 17%, Au p 12% and Zn d 11%) | C1 (Au d 30%, Zn p 27% and Zn s 16%) | 0.0446, 0.1775, 0.5041 | 0.0296 | 0.1178 | 0.3346 | allowed |
| 2.805 | V3 (H s 31%, Zn p 28%, Zn d 12%, Au d 12% and Au p 10%) | C1 (Au d 30%, Zn p 27% and Zn s 16%) | 0.0000, 0.0000, 0.0000 | 0.0000 | 0.0000 | 0.0000 | forbidden |
| 3.004 | V2 (H s 26%, Zn p 26%, Au d 17%, Au p 12% and Zn d 11%) | C2 (Au p 28%, Zn p 14%, H s 12%, Zn d 12% and Rb s 11%) | 0.1243, 0.1280, 0.0480 | 0.0980 | 0.1010 | 0.0378 | allowed |
| 3.153 | V1 (Zn p 38%, Au p 33% and Zn s 11%) | C6 (Cs d 22%, Au s 17%, H s 15%, Zn d 11% and Rb d 11%) | 0.0021, 0.9963, 0.1002 | 0.0018 | 0.8246 | 0.0829 | allowed |
| 3.281 | V3 (H s 31%, Zn p 28%, Zn d 12%, Au d 12% and Au p 10%) | C2 (Au p 28%, Zn p 14%, H s 12%, Zn d 12% and Rb s 11%) | 0.0000, 0.0000, 0.0000 | 0.0000 | 0.0000 | 0.0000 | forbidden |
| 3.335 | V4 (H s 44%, Zn p 22% and Zn d 18%) | C1 (Au d 30%, Zn p 27% and Zn s 16%) | 0.0025, 0.0034, 0.0020 | 0.0022 | 0.0030 | 0.0018 | weak |
| 3.340 | V5 (H s 36%, Au d 20%, Zn d 18% and Zn p 16%) | C1 (Au d 30%, Zn p 27% and Zn s 16%) | 0.0000, 0.0000, 0.0000 | 0.0000 | 0.0000 | 0.0000 | forbidden |

At Γ:

| ΔE (eV) | From | To | r² along x, y, z (Å²) | f along x | f along y | f along z | Kind |
| --- | --- | --- | --- | --- | --- | --- | --- |
| 2.896 | V1 (Zn p 35%, H s 20%, Au p 18% and Zn s 11%) | C1 (Au p 27%, Zn p 19%, H s 12% and Zn d 10%) | 0.0590, 0.0777, 0.0207 | 0.0449 | 0.0590 | 0.0157 | allowed |
| 3.113 | V2 (H s 26%, Zn p 26%, Zn d 15% and Au p 14%) | C1 (Au p 27%, Zn p 19%, H s 12% and Zn d 10%) | 0.0000, 0.0000, 0.0000 | 0.0000 | 0.0000 | 0.0000 | forbidden |
| 3.672 | V3 (Zn p 25%, Au d 24%, H s 22% and Au p 11%) | C1 (Au p 27%, Zn p 19%, H s 12% and Zn d 10%) | 0.0145, 0.0666, 0.1436 | 0.0140 | 0.0642 | 0.1384 | allowed |
| 3.796 | V1 (Zn p 35%, H s 20%, Au p 18% and Zn s 11%) | C2 (Cs d 24%, Au p 13% and Zn p 12%) | 0.0009, 0.0003, 0.0000 | 0.0009 | 0.0003 | 0.0000 | forbidden |
| 3.912 | V1 (Zn p 35%, H s 20%, Au p 18% and Zn s 11%) | C3 (Rb d 25%, Zn p 17% and Zn d 10%) | 0.5034, 0.0556, 0.0066 | 0.5168 | 0.0571 | 0.0067 | allowed |
| 4.013 | V2 (H s 26%, Zn p 26%, Zn d 15% and Au p 14%) | C2 (Cs d 24%, Au p 13% and Zn p 12%) | 0.0044, 0.0037, 1.1031 | 0.0046 | 0.0039 | 1.1620 | allowed |
| 4.072 | V1 (Zn p 35%, H s 20%, Au p 18% and Zn s 11%) | C4 (Zn p 26%, Au d 12% and Zn s 10%) | 0.0159, 0.1721, 0.0169 | 0.0170 | 0.1840 | 0.0181 | allowed |
| 4.129 | V2 (H s 26%, Zn p 26%, Zn d 15% and Au p 14%) | C3 (Rb d 25%, Zn p 17% and Zn d 10%) | 0.0001, 0.0000, 0.0017 | 0.0001 | 0.0000 | 0.0019 | weak |
| 4.200 | V1 (Zn p 35%, H s 20%, Au p 18% and Zn s 11%) | C5 (Zn p 20%, Rb s 17%, Zn s 12% and Rb d 12%) | 0.0001, 0.0000, 0.0000 | 0.0001 | 0.0000 | 0.0000 | forbidden |
| 4.210 | V4 (H s 45%, Zn p 23% and Zn d 23%) | C1 (Au p 27%, Zn p 19%, H s 12% and Zn d 10%) | 0.0043, 0.0148, 0.0001 | 0.0047 | 0.0163 | 0.0001 | weak |
| 4.265 | V1 (Zn p 35%, H s 20%, Au p 18% and Zn s 11%) | C6 (Cs d 24%, H s 16%, Zn p 15% and Zn s 12%) | 0.0006, 0.0000, 0.0000 | 0.0007 | 0.0000 | 0.0000 | forbidden |
| 4.275 | V1 (Zn p 35%, H s 20%, Au p 18% and Zn s 11%) | C7 (H s 23%, Cs d 21% and Rb d 10%) | 0.0661, 0.1143, 0.0006 | 0.0742 | 0.1283 | 0.0007 | allowed |

The lowest transition, at (0, -0.5, -0.5), goes from Zn p 39%, Au p 33% and Zn s 11% to Au d 31%, Zn p 28% and Zn s 16%. It is allowed, with f = 13.687 along y.

#### The spectrum

These are rows of VASP's imaginary part, every 0.1 eV and then every 0.5, on the 6×6×5 mesh, from just under the gap, before any shift.

```
  frequency dependent IMAGINARY DIELECTRIC FUNCTION (independent particle, no local field effects) density-density
     E(ev)      X         Y         Z
    0.500000    0.000000    0.000000    0.000000
    0.600000    0.000000    0.000000    0.000000
    0.700000    0.000000    0.000000    0.000000
    0.800000    0.000000    0.000032    0.000000
    0.900000    0.000109    0.015390    0.000022
    1.000000    0.007153    1.111473    0.001705
    1.100000    0.074506   13.628517    0.028939
    1.200000    0.173346   38.860885    0.142243
    1.300000    0.158405   37.639085    0.210404
    1.400000    0.147904   15.859356    0.097163
    1.500000    0.164668    6.283740    0.035207
    1.600000    0.118675    3.043774    0.022938
    1.700000    0.100331    1.636156    0.012287
    1.800000    0.053907    0.679280    0.011050
    1.900000    0.056448    0.495307    0.057327
    2.000000    0.114364    0.691624    0.132926
    2.100000    0.109069    0.739568    0.144019
    2.200000    0.071692    0.605680    0.090013
    2.300000    0.039665    0.406634    0.032503
    2.400000    0.036635    0.337487    0.047742
    2.500000    0.109825    1.268178    0.263631
    2.600000    0.188764    2.688543    0.785170
    2.700000    0.283610    2.814348    1.901880
    2.800000    0.396947    2.026698    2.486052
    2.900000    0.420202    1.530796    1.589449
    3.000000    0.428379    1.626998    1.088867
    3.100000    0.416446    1.642806    1.122655
    3.200000    0.680348    2.143003    1.497617
    3.300000    1.036247    2.435851    1.969089
    3.400000    1.084396    2.080555    2.137670
    3.500000    1.275287    1.986951    3.076700
    3.600000    2.136523    2.271103    3.955197
    3.700000    2.028662    2.459871    3.582547
    3.800000    1.782374    2.913997    4.261676
    3.900000    2.341128    3.447508    4.910933
    4.000000    2.187447    3.583360    4.957135
    4.100000    1.967111    3.438541    5.329708
    4.200000    2.394708    3.150862    5.232216
    4.300000    3.328192    2.911798    5.424609
    4.400000    3.548515    2.415256    5.539473
    4.500000    2.775986    2.095145    5.078389
    4.600000    2.241183    2.558377    4.857093
    4.700000    2.548986    3.418858    5.334013
    4.800000    3.483175    4.145105    6.132479
    4.900000    4.728369    3.970383    6.575752
    5.000000    5.609394    4.050554    6.918632
    5.100000    5.339054    3.801077    6.139788
    5.200000    5.372747    3.454399    5.409996
    5.300000    5.142052    3.638029    4.969563
    5.400000    4.701316    3.572964    4.681203
    5.500000    4.893551    3.710913    4.219880
    5.600000    4.783696    3.712692    4.274841
    5.700000    4.743237    3.740368    4.522411
    5.800000    4.609996    3.678226    4.428859
    5.900000    4.586999    3.412012    4.046350
    6.000000    4.476325    3.250727    3.611392
    6.100000    4.258937    3.173284    3.518941
    6.200000    4.110687    3.055442    3.514201
    6.300000    3.987766    3.056663    3.559768
    6.400000    3.688907    2.947483    3.470291
    6.500000    3.356428    2.592806    3.322465
    6.600000    3.141856    2.438875    3.234000
    6.700000    3.009807    2.272068    2.902038
    6.800000    2.912090    2.162279    2.812386
    6.900000    2.824569    2.194338    2.871305
    7.000000    2.667913    2.158737    2.749962
    7.100000    2.566040    1.989322    2.583902
    7.200000    2.567121    1.872651    2.387296
    7.300000    2.486779    1.822941    2.212574
    7.400000    2.363905    1.756837    2.133229
    7.500000    2.173213    1.748210    2.088046
    7.600000    2.031247    1.789698    1.928915
    7.700000    2.115759    1.807148    1.842286
    7.800000    2.184310    1.850264    1.837529
    7.900000    2.242773    1.780542    1.923995
    8.000000    2.194495    1.657265    1.905993
    8.100000    2.103027    1.614567    1.936524
    8.200000    2.090759    1.649639    2.021484
    8.300000    2.082966    1.713863    1.968681
    8.400000    1.970007    1.665228    1.917129
    8.500000    1.882850    1.610705    1.859174
    8.600000    1.841088    1.557183    1.703323
    8.700000    1.741309    1.544940    1.654587
    8.800000    1.629092    1.503357    1.677813
    8.900000    1.625207    1.437403    1.633357
    9.000000    1.646504    1.373357    1.655029
    9.100000    1.600755    1.355843    1.675599
    9.200000    1.506440    1.355192    1.559183
    9.300000    1.491780    1.357898    1.502854
    9.400000    1.498612    1.308014    1.464949
    9.500000    1.502103    1.253170    1.386058
    9.600000    1.453550    1.266686    1.312093
    9.700000    1.432605    1.244765    1.298383
    9.800000    1.493379    1.244457    1.354137
    9.900000    1.544636    1.213580    1.361087
   10.000000    1.512971    1.248416    1.376616
   10.100000    1.490764    1.312249    1.350918
   10.200000    1.515395    1.285795    1.254855
   10.300000    1.501699    1.215045    1.203319
   10.400000    1.459911    1.203755    1.221044
   10.500000    1.463371    1.235995    1.319108
   10.600000    1.454643    1.272157    1.390958
   10.700000    1.418265    1.337561    1.454395
   11.000000    1.442039    1.429153    1.323577
   11.500000    1.594468    1.526372    1.284358
   12.000000    1.553940    1.325954    1.220135
   12.500000    1.575769    1.582201    1.288791
   13.000000    1.591464    1.732882    1.400984
   13.500000    1.769695    1.503901    1.434234
   14.000000    1.543473    1.478885    1.384567
   14.500000    1.461996    1.297905    1.314009
   15.000000    1.446729    1.363289    1.256300
   15.500000    1.284081    1.459429    1.297870
   16.000000    1.228799    1.249907    1.095360
   16.500000    1.033177    1.168310    1.110649
   17.000000    0.944562    1.146623    1.114235
   17.500000    0.908994    1.075110    1.086936
   18.000000    0.900390    0.961562    1.043947
   18.500000    0.897573    0.835387    1.029403
   19.000000    0.883607    0.741990    0.968991
   19.500000    0.883264    0.748987    0.917378
   20.000000    0.808114    0.663786    0.769614
   20.500000    0.721025    0.662821    0.680875
   21.000000    0.674655    0.623186    0.622052
   21.500000    0.596639    0.528584    0.532774
   22.000000    0.521268    0.497950    0.485768
   22.500000    0.510800    0.505901    0.465604
```

Every transition under 30 eV was moved up by the 0.192 eV that brings the gap to HSE06's, with its dipole kept, and ε₁ was found again. That takes the mean static permittivity from 6.06 to 5.70, with principal values from 3.71 to 9.03.

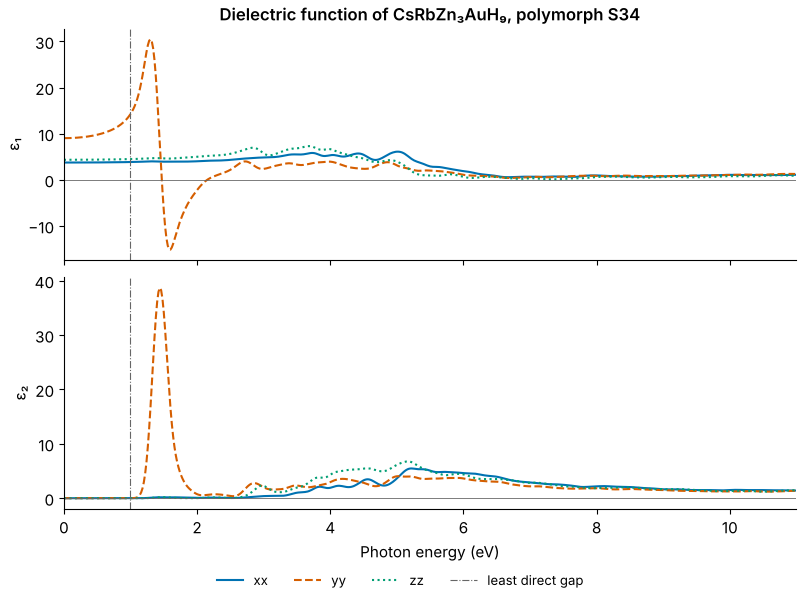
The real (top) and imaginary (bottom) diagonal parts of the dielectric tensor from independent transitions in r²SCAN+rVV10, moved up by 0.19 eV to HSE06's gap, smoothed by 0.05 eV.

The table gives the tensor that results, in the axes above, each value as a mean over 0.02 eV. The complex index is n + ik = √ε, the absorption coefficient is α = 4πk/λ, and the reflectance face on is |(√ε − 1)/(√ε + 1)|². In the table n, k and α are those of the mean of the tensor's diagonal, and R is the mean over its three principal polarisations.

| Energy (eV) | ε₁ xx | ε₁ yy | ε₁ zz | ε₁ xy | ε₁ xz | ε₁ yz | ε₂ xx | ε₂ yy | ε₂ zz | ε₂ xy | ε₂ xz | ε₂ yz | n | k | α (1/µm) | R (%) |
| --- | --- | --- | --- | --- | --- | --- | --- | --- | --- | --- | --- | --- | --- | --- | --- | --- |
| 0.0 | 3.73 | 9.02 | 4.33 | 0.22 | 0.11 | -0.05 | 0.00 | 0.00 | 0.00 | 0.00 | 0.00 | 0.00 | 2.387 | 0.000 | 0.00 | 15.8 |
| 0.1 | 3.74 | 9.04 | 4.34 | 0.22 | 0.11 | -0.06 | 0.00 | 0.00 | 0.00 | 0.00 | 0.00 | 0.00 | 2.389 | 0.000 | 0.00 | 15.8 |
| 0.2 | 3.74 | 9.12 | 4.34 | 0.22 | 0.11 | -0.06 | 0.00 | 0.00 | 0.00 | 0.00 | 0.00 | 0.00 | 2.395 | 0.000 | 0.00 | 15.9 |
| 0.3 | 3.74 | 9.26 | 4.35 | 0.23 | 0.11 | -0.06 | 0.00 | 0.00 | 0.00 | 0.00 | 0.00 | 0.00 | 2.405 | 0.000 | 0.00 | 16.0 |
| 0.4 | 3.75 | 9.47 | 4.36 | 0.24 | 0.11 | -0.07 | 0.00 | 0.00 | 0.00 | 0.00 | 0.00 | 0.00 | 2.420 | 0.000 | 0.00 | 16.2 |
| 0.5 | 3.76 | 9.75 | 4.37 | 0.25 | 0.11 | -0.08 | 0.00 | 0.00 | 0.00 | 0.00 | 0.00 | 0.00 | 2.441 | 0.000 | 0.00 | 16.4 |
| 0.6 | 3.77 | 10.14 | 4.38 | 0.27 | 0.11 | -0.09 | 0.00 | 0.00 | 0.00 | 0.00 | 0.00 | 0.00 | 2.470 | 0.000 | 0.00 | 16.7 |
| 0.7 | 3.78 | 10.67 | 4.40 | 0.29 | 0.11 | -0.10 | 0.00 | 0.00 | 0.00 | 0.00 | 0.00 | 0.00 | 2.507 | 0.000 | 0.00 | 17.0 |
| 0.8 | 3.80 | 11.41 | 4.43 | 0.33 | 0.11 | -0.12 | 0.00 | 0.00 | 0.00 | 0.00 | 0.00 | 0.00 | 2.558 | 0.000 | 0.00 | 17.5 |
| 0.9 | 3.82 | 12.47 | 4.45 | 0.38 | 0.11 | -0.15 | 0.00 | 0.00 | 0.00 | 0.00 | 0.00 | 0.00 | 2.629 | 0.000 | 0.00 | 18.1 |
| 1.0 | 3.85 | 14.10 | 4.49 | 0.46 | 0.12 | -0.20 | 0.00 | 0.00 | 0.00 | 0.00 | 0.00 | 0.00 | 2.734 | 0.000 | 0.00 | 19.0 |
| 1.1 | 3.88 | 16.99 | 4.53 | 0.60 | 0.12 | -0.27 | 0.00 | 0.02 | 0.00 | 0.00 | 0.00 | 0.00 | 2.910 | 0.001 | 0.01 | 20.2 |
| 1.2 | 3.94 | 23.75 | 4.58 | 0.96 | 0.12 | -0.40 | 0.01 | 1.39 | 0.00 | 0.09 | 0.00 | 0.01 | 3.281 | 0.071 | 0.87 | 22.5 |
| 1.3 | 4.00 | 33.44 | 4.67 | 1.34 | 0.11 | -0.83 | 0.08 | 15.10 | 0.03 | 0.89 | 0.00 | -0.06 | 3.806 | 0.666 | 8.78 | 25.5 |
| 1.4 | 3.97 | 20.47 | 4.71 | 0.46 | 0.10 | -1.19 | 0.18 | 39.72 | 0.15 | 1.86 | -0.03 | -1.18 | 3.621 | 1.843 | 26.15 | 28.2 |
| 1.5 | 3.91 | -9.85 | 4.61 | -0.64 | 0.14 | 0.33 | 0.16 | 36.61 | 0.21 | 1.38 | -0.05 | -2.00 | 2.438 | 2.528 | 38.43 | 30.6 |
| 1.6 | 3.95 | -16.71 | 4.59 | -0.62 | 0.16 | 1.25 | 0.15 | 14.80 | 0.09 | 0.86 | -0.02 | -0.83 | 1.221 | 2.053 | 33.29 | 33.1 |
| 1.7 | 3.91 | -10.63 | 4.69 | -0.98 | 0.16 | 0.90 | 0.16 | 6.10 | 0.03 | 0.71 | -0.03 | -0.19 | 0.874 | 1.201 | 20.69 | 33.6 |
| 1.8 | 3.93 | -6.86 | 4.77 | -0.97 | 0.18 | 0.67 | 0.12 | 2.89 | 0.02 | -0.03 | -0.02 | -0.01 | 0.947 | 0.533 | 9.72 | 34.4 |
| 1.9 | 3.95 | -4.15 | 4.87 | -0.44 | 0.19 | 0.45 | 0.10 | 1.53 | 0.01 | -0.27 | -0.02 | 0.06 | 1.266 | 0.215 | 4.15 | 34.0 |
| 2.0 | 4.01 | -2.21 | 4.99 | -0.17 | 0.21 | 0.32 | 0.05 | 0.64 | 0.01 | -0.09 | -0.01 | 0.00 | 1.507 | 0.078 | 1.58 | 34.4 |
| 2.1 | 4.11 | -0.51 | 5.13 | -0.16 | 0.23 | 0.29 | 0.06 | 0.51 | 0.07 | 0.05 | -0.01 | -0.09 | 1.707 | 0.062 | 1.32 | 24.0 |
| 2.2 | 4.15 | 0.45 | 5.20 | -0.20 | 0.25 | 0.36 | 0.12 | 0.69 | 0.14 | 0.11 | 0.01 | -0.12 | 1.809 | 0.087 | 1.95 | 11.5 |
| 2.3 | 4.15 | 1.01 | 5.25 | -0.29 | 0.24 | 0.39 | 0.11 | 0.74 | 0.14 | 0.06 | 0.03 | -0.09 | 1.865 | 0.088 | 2.05 | 10.1 |
| 2.4 | 4.21 | 1.50 | 5.38 | -0.25 | 0.25 | 0.42 | 0.07 | 0.61 | 0.08 | -0.07 | 0.02 | -0.06 | 1.924 | 0.066 | 1.60 | 10.0 |
| 2.5 | 4.31 | 2.11 | 5.61 | -0.14 | 0.28 | 0.41 | 0.04 | 0.38 | 0.03 | -0.09 | 0.00 | -0.01 | 2.003 | 0.038 | 0.96 | 10.8 |
| 2.6 | 4.45 | 3.17 | 5.98 | -0.11 | 0.36 | 0.36 | 0.04 | 0.37 | 0.05 | -0.06 | 0.01 | -0.04 | 2.130 | 0.036 | 0.95 | 12.8 |
| 2.7 | 4.59 | 4.13 | 6.47 | -0.03 | 0.45 | 0.45 | 0.12 | 1.39 | 0.28 | -0.10 | 0.08 | -0.14 | 2.254 | 0.132 | 3.62 | 15.1 |
| 2.8 | 4.68 | 3.71 | 6.94 | 0.10 | 0.51 | 0.71 | 0.20 | 2.74 | 0.85 | 0.00 | 0.22 | -0.10 | 2.278 | 0.277 | 7.87 | 16.6 |
| 2.9 | 4.79 | 2.55 | 6.92 | 0.10 | 0.45 | 0.88 | 0.30 | 2.79 | 2.04 | 0.20 | 0.48 | 0.37 | 2.214 | 0.386 | 11.34 | 16.5 |
| 3.0 | 4.82 | 2.26 | 5.60 | -0.04 | 0.07 | 0.31 | 0.40 | 1.95 | 2.44 | 0.25 | 0.52 | 0.69 | 2.090 | 0.382 | 11.62 | 14.4 |
| 3.1 | 4.87 | 2.76 | 5.19 | -0.09 | -0.02 | 0.03 | 0.42 | 1.55 | 1.50 | 0.32 | 0.21 | 0.21 | 2.085 | 0.277 | 8.72 | 13.4 |
| 3.2 | 4.96 | 3.09 | 5.72 | -0.26 | 0.14 | 0.37 | 0.42 | 1.63 | 1.07 | 0.35 | 0.10 | 0.04 | 2.156 | 0.242 | 7.84 | 14.3 |
| 3.3 | 5.21 | 3.42 | 6.25 | -0.43 | 0.27 | 0.45 | 0.42 | 1.66 | 1.12 | 0.27 | 0.09 | 0.28 | 2.240 | 0.239 | 7.98 | 15.3 |
| 3.4 | 5.51 | 3.66 | 6.76 | -0.53 | 0.42 | 0.31 | 0.70 | 2.17 | 1.54 | 0.08 | 0.25 | 0.31 | 2.326 | 0.316 | 10.89 | 16.8 |
| 3.5 | 5.49 | 3.24 | 6.77 | -0.48 | 0.25 | 0.35 | 1.05 | 2.41 | 1.99 | -0.11 | 0.43 | 0.21 | 2.306 | 0.394 | 13.99 | 17.1 |
| 3.6 | 5.47 | 3.17 | 7.13 | -0.38 | 0.15 | 0.44 | 1.09 | 2.07 | 2.20 | -0.16 | 0.28 | 0.32 | 2.325 | 0.385 | 14.04 | 16.9 |
| 3.7 | 5.85 | 3.52 | 7.40 | -0.37 | 0.31 | 0.43 | 1.32 | 1.98 | 3.11 | -0.19 | 0.25 | 0.37 | 2.405 | 0.444 | 16.67 | 18.1 |
| 3.8 | 5.70 | 3.80 | 6.73 | -0.39 | 0.26 | 0.51 | 2.16 | 2.30 | 3.95 | -0.32 | 0.46 | 0.45 | 2.398 | 0.585 | 22.52 | 19.0 |
| 3.9 | 5.00 | 3.80 | 6.39 | -0.15 | 0.14 | 0.54 | 2.00 | 2.49 | 3.61 | -0.50 | 0.19 | 0.69 | 2.324 | 0.580 | 22.94 | 18.0 |
| 4.0 | 5.39 | 4.03 | 6.81 | 0.05 | 0.62 | 0.30 | 1.81 | 2.96 | 4.33 | -0.30 | 0.21 | 1.02 | 2.410 | 0.629 | 25.52 | 19.6 |
| 4.1 | 5.29 | 3.60 | 6.03 | 0.01 | 0.68 | -0.13 | 2.37 | 3.48 | 4.94 | -0.24 | 0.72 | 0.94 | 2.357 | 0.762 | 31.68 | 20.4 |
| 4.2 | 4.93 | 3.08 | 5.71 | 0.10 | 0.41 | -0.27 | 2.16 | 3.61 | 5.04 | -0.18 | 0.87 | 0.81 | 2.280 | 0.790 | 33.64 | 20.1 |
| 4.3 | 5.32 | 2.65 | 5.22 | 0.03 | 0.44 | -0.49 | 1.97 | 3.39 | 5.26 | -0.10 | 0.96 | 0.51 | 2.240 | 0.790 | 34.43 | 20.0 |
| 4.4 | 5.77 | 2.48 | 4.87 | 0.11 | 0.36 | -0.16 | 2.48 | 3.12 | 5.26 | -0.15 | 1.32 | 0.28 | 2.242 | 0.807 | 35.99 | 20.1 |
| 4.5 | 5.53 | 2.35 | 4.66 | 0.17 | -0.11 | -0.09 | 3.38 | 2.87 | 5.45 | 0.14 | 1.72 | 0.58 | 2.224 | 0.877 | 40.02 | 20.5 |
| 4.6 | 4.51 | 2.43 | 4.02 | -0.19 | -0.90 | -0.37 | 3.53 | 2.37 | 5.51 | 0.23 | 1.52 | 0.61 | 2.113 | 0.900 | 41.96 | 19.8 |
| 4.7 | 4.20 | 3.11 | 3.74 | -0.30 | -1.06 | -0.46 | 2.70 | 2.12 | 5.06 | 0.07 | 0.94 | 0.47 | 2.077 | 0.794 | 37.81 | 18.4 |
| 4.8 | 4.87 | 3.74 | 4.04 | -0.52 | -0.91 | -0.63 | 2.21 | 2.61 | 4.88 | 0.02 | 0.67 | 0.39 | 2.183 | 0.740 | 36.00 | 19.0 |
| 4.9 | 5.75 | 3.88 | 4.36 | -0.68 | -0.80 | -0.74 | 2.60 | 3.53 | 5.37 | -0.47 | 0.77 | -0.10 | 2.313 | 0.829 | 41.18 | 21.3 |
| 5.0 | 6.17 | 3.08 | 4.00 | -0.30 | -1.12 | -0.11 | 3.60 | 4.15 | 6.18 | -0.94 | 0.86 | -0.47 | 2.327 | 0.998 | 50.57 | 23.6 |
| 5.1 | 5.91 | 2.61 | 3.27 | 0.35 | -1.46 | 0.54 | 4.87 | 3.92 | 6.65 | -0.96 | 0.60 | 0.04 | 2.281 | 1.128 | 58.31 | 25.0 |
| 5.2 | 4.68 | 2.36 | 2.08 | 0.69 | -1.63 | 0.33 | 5.61 | 4.05 | 6.85 | -0.43 | 0.05 | 0.89 | 2.160 | 1.274 | 67.15 | 26.3 |
| 5.3 | 3.89 | 1.89 | 1.16 | 0.50 | -1.27 | -0.45 | 5.29 | 3.78 | 6.07 | -0.08 | -0.36 | 1.07 | 1.983 | 1.272 | 68.34 | 25.2 |
| 5.4 | 3.47 | 2.03 | 0.96 | 0.37 | -1.04 | -0.87 | 5.38 | 3.46 | 5.38 | -0.03 | -0.36 | 0.68 | 1.919 | 1.236 | 67.64 | 24.5 |
| 5.5 | 2.81 | 2.00 | 0.93 | 0.30 | -0.97 | -0.95 | 5.08 | 3.65 | 4.94 | 0.01 | -0.42 | 0.40 | 1.851 | 1.230 | 68.59 | 24.2 |
| 5.6 | 2.82 | 1.89 | 0.87 | 0.22 | -0.90 | -1.05 | 4.72 | 3.58 | 4.66 | 0.01 | -0.53 | 0.19 | 1.812 | 1.192 | 67.66 | 23.6 |
| 5.7 | 2.63 | 1.80 | 0.93 | 0.25 | -0.66 | -1.16 | 4.89 | 3.71 | 4.20 | -0.10 | -0.61 | -0.11 | 1.791 | 1.192 | 68.85 | 23.5 |
| 5.8 | 2.35 | 1.58 | 1.29 | 0.42 | -0.72 | -1.07 | 4.77 | 3.71 | 4.31 | 0.00 | -0.39 | -0.50 | 1.781 | 1.196 | 70.33 | 23.3 |
| 5.9 | 2.09 | 1.41 | 0.99 | 0.42 | -0.91 | -0.88 | 4.74 | 3.76 | 4.52 | 0.23 | -0.73 | -0.81 | 1.745 | 1.244 | 74.39 | 24.1 |
| 6.0 | 1.87 | 1.05 | 0.64 | 0.21 | -0.60 | -0.47 | 4.60 | 3.65 | 4.41 | 0.42 | -1.09 | -1.10 | 1.669 | 1.264 | 76.88 | 23.7 |
| 6.1 | 1.70 | 0.91 | 0.34 | -0.06 | -0.18 | 0.08 | 4.59 | 3.39 | 4.00 | 0.34 | -1.07 | -0.99 | 1.595 | 1.251 | 77.35 | 22.7 |
| 6.2 | 1.34 | 0.89 | 0.47 | -0.15 | 0.08 | 0.24 | 4.48 | 3.25 | 3.60 | 0.15 | -0.89 | -0.62 | 1.546 | 1.221 | 76.72 | 22.0 |
| 6.3 | 1.13 | 0.81 | 0.63 | -0.06 | 0.12 | 0.22 | 4.22 | 3.16 | 3.51 | 0.02 | -0.72 | -0.51 | 1.514 | 1.199 | 76.54 | 21.6 |
| 6.4 | 1.05 | 0.77 | 0.66 | -0.02 | 0.25 | 0.33 | 4.08 | 3.06 | 3.51 | 0.07 | -0.68 | -0.42 | 1.495 | 1.187 | 76.98 | 21.4 |
| 6.5 | 0.79 | 0.67 | 0.60 | -0.08 | 0.37 | 0.38 | 3.98 | 3.05 | 3.56 | 0.00 | -0.45 | -0.22 | 1.464 | 1.207 | 79.49 | 22.1 |
| 6.6 | 0.57 | 0.43 | 0.40 | -0.02 | 0.26 | 0.26 | 3.66 | 2.92 | 3.46 | -0.07 | -0.25 | -0.05 | 1.386 | 1.208 | 80.78 | 22.4 |
| 6.7 | 0.56 | 0.37 | 0.36 | 0.04 | 0.18 | 0.12 | 3.33 | 2.58 | 3.31 | -0.10 | -0.26 | -0.04 | 1.329 | 1.157 | 78.54 | 21.3 |
| 6.8 | 0.61 | 0.43 | 0.19 | 0.19 | 0.18 | 0.06 | 3.12 | 2.43 | 3.21 | -0.11 | -0.19 | -0.10 | 1.296 | 1.126 | 77.61 | 20.6 |
| 6.9 | 0.68 | 0.49 | 0.18 | 0.25 | 0.08 | 0.07 | 3.01 | 2.26 | 2.88 | 0.08 | -0.20 | -0.17 | 1.266 | 1.072 | 74.99 | 19.4 |
| 7.0 | 0.66 | 0.59 | 0.36 | 0.13 | 0.10 | 0.17 | 2.91 | 2.16 | 2.82 | 0.19 | -0.25 | -0.20 | 1.270 | 1.036 | 73.50 | 18.3 |
| 7.1 | 0.66 | 0.65 | 0.28 | 0.03 | 0.14 | 0.24 | 2.83 | 2.20 | 2.88 | 0.13 | -0.28 | -0.11 | 1.269 | 1.038 | 74.72 | 18.4 |
| 7.2 | 0.61 | 0.54 | 0.15 | 0.08 | 0.25 | 0.19 | 2.65 | 2.14 | 2.74 | 0.11 | -0.24 | -0.03 | 1.222 | 1.028 | 75.01 | 18.5 |
| 7.3 | 0.73 | 0.55 | 0.11 | 0.05 | 0.27 | 0.16 | 2.56 | 1.98 | 2.57 | 0.16 | -0.14 | -0.05 | 1.199 | 0.988 | 73.14 | 17.7 |
| 7.4 | 0.70 | 0.62 | 0.10 | 0.04 | 0.29 | 0.20 | 2.56 | 1.86 | 2.37 | 0.17 | -0.04 | -0.03 | 1.181 | 0.959 | 71.89 | 17.1 |
| 7.5 | 0.65 | 0.69 | 0.18 | -0.04 | 0.19 | 0.19 | 2.47 | 1.82 | 2.20 | 0.20 | 0.07 | -0.01 | 1.168 | 0.925 | 70.32 | 16.2 |
| 7.6 | 0.62 | 0.76 | 0.30 | -0.10 | 0.11 | 0.22 | 2.36 | 1.75 | 2.13 | 0.14 | 0.08 | 0.01 | 1.165 | 0.893 | 68.76 | 15.2 |
| 7.7 | 0.62 | 0.85 | 0.28 | -0.08 | 0.03 | 0.23 | 2.16 | 1.76 | 2.08 | 0.06 | 0.08 | 0.11 | 1.155 | 0.865 | 67.51 | 14.6 |
| 7.8 | 0.83 | 0.88 | 0.34 | -0.03 | -0.02 | 0.13 | 2.03 | 1.79 | 1.92 | 0.08 | 0.04 | 0.15 | 1.166 | 0.822 | 65.00 | 13.3 |
| 7.9 | 0.94 | 0.88 | 0.47 | -0.06 | -0.03 | 0.10 | 2.12 | 1.80 | 1.84 | 0.11 | -0.03 | 0.11 | 1.191 | 0.807 | 64.61 | 12.8 |
| 8.0 | 0.95 | 0.84 | 0.62 | -0.08 | -0.01 | 0.09 | 2.18 | 1.85 | 1.85 | 0.09 | -0.01 | 0.14 | 1.208 | 0.811 | 65.79 | 12.7 |
| 8.1 | 0.89 | 0.74 | 0.65 | -0.08 | -0.06 | 0.02 | 2.24 | 1.77 | 1.93 | 0.06 | -0.03 | 0.10 | 1.200 | 0.825 | 67.75 | 13.1 |
| 8.2 | 0.78 | 0.78 | 0.64 | -0.06 | -0.05 | 0.08 | 2.18 | 1.65 | 1.90 | 0.08 | -0.09 | 0.04 | 1.179 | 0.809 | 67.28 | 12.7 |
| 8.3 | 0.80 | 0.87 | 0.72 | -0.13 | -0.02 | 0.11 | 2.11 | 1.61 | 1.95 | 0.08 | -0.10 | 0.10 | 1.192 | 0.793 | 66.72 | 12.2 |
| 8.4 | 0.78 | 0.92 | 0.63 | -0.14 | 0.00 | 0.08 | 2.10 | 1.66 | 2.02 | 0.00 | -0.10 | 0.14 | 1.194 | 0.807 | 68.69 | 12.6 |
| 8.5 | 0.70 | 0.87 | 0.54 | -0.08 | 0.01 | 0.04 | 2.08 | 1.72 | 1.96 | -0.03 | -0.10 | 0.13 | 1.172 | 0.818 | 70.46 | 13.0 |
| 8.6 | 0.66 | 0.81 | 0.52 | -0.07 | 0.03 | 0.07 | 1.95 | 1.66 | 1.91 | -0.01 | -0.10 | 0.13 | 1.144 | 0.805 | 70.13 | 12.7 |
| 8.7 | 0.69 | 0.79 | 0.46 | -0.06 | 0.04 | 0.02 | 1.88 | 1.60 | 1.85 | -0.04 | -0.08 | 0.19 | 1.126 | 0.789 | 69.54 | 12.4 |
| 8.8 | 0.68 | 0.82 | 0.47 | -0.02 | 0.04 | -0.04 | 1.83 | 1.55 | 1.70 | -0.04 | -0.06 | 0.16 | 1.112 | 0.761 | 67.90 | 11.8 |
| 8.9 | 0.66 | 0.81 | 0.57 | 0.00 | 0.02 | -0.04 | 1.74 | 1.54 | 1.66 | -0.01 | -0.06 | 0.12 | 1.109 | 0.742 | 66.91 | 11.3 |
| 9.0 | 0.74 | 0.80 | 0.60 | 0.00 | 0.01 | -0.05 | 1.63 | 1.50 | 1.67 | 0.01 | -0.07 | 0.11 | 1.109 | 0.721 | 65.81 | 10.7 |
| 9.1 | 0.81 | 0.79 | 0.59 | -0.01 | 0.02 | -0.05 | 1.62 | 1.43 | 1.63 | 0.01 | -0.10 | 0.08 | 1.109 | 0.704 | 64.97 | 10.3 |
| 9.2 | 0.82 | 0.84 | 0.65 | 0.01 | 0.04 | -0.03 | 1.65 | 1.37 | 1.66 | 0.02 | -0.11 | 0.09 | 1.120 | 0.696 | 64.92 | 10.0 |
| 9.3 | 0.78 | 0.89 | 0.54 | 0.00 | 0.06 | -0.05 | 1.59 | 1.36 | 1.67 | 0.06 | -0.11 | 0.11 | 1.106 | 0.696 | 65.62 | 10.2 |
| 9.4 | 0.83 | 0.91 | 0.52 | -0.03 | 0.09 | -0.10 | 1.51 | 1.36 | 1.56 | 0.06 | -0.09 | 0.09 | 1.098 | 0.671 | 63.93 | 9.7 |
| 9.5 | 0.91 | 0.91 | 0.56 | -0.04 | 0.10 | -0.09 | 1.49 | 1.35 | 1.50 | 0.06 | -0.05 | 0.04 | 1.105 | 0.655 | 63.05 | 9.3 |
| 9.6 | 0.94 | 0.90 | 0.56 | -0.06 | 0.09 | -0.07 | 1.50 | 1.30 | 1.46 | 0.06 | -0.03 | 0.00 | 1.102 | 0.645 | 62.76 | 9.0 |
| 9.7 | 0.94 | 0.96 | 0.57 | -0.06 | 0.10 | -0.02 | 1.50 | 1.25 | 1.38 | 0.05 | -0.03 | 0.00 | 1.102 | 0.625 | 61.43 | 8.6 |
| 9.8 | 0.95 | 0.99 | 0.65 | -0.08 | 0.10 | 0.00 | 1.45 | 1.27 | 1.31 | 0.04 | 0.02 | 0.04 | 1.108 | 0.604 | 60.04 | 8.0 |
| 9.9 | 1.04 | 1.02 | 0.75 | -0.08 | 0.05 | -0.02 | 1.43 | 1.25 | 1.30 | 0.03 | 0.03 | 0.05 | 1.131 | 0.587 | 58.85 | 7.5 |
| 10.0 | 1.08 | 1.04 | 0.78 | -0.08 | 0.03 | -0.03 | 1.50 | 1.24 | 1.36 | 0.02 | 0.04 | 0.03 | 1.149 | 0.596 | 60.37 | 7.7 |
| 10.1 | 1.04 | 1.08 | 0.78 | -0.08 | -0.01 | -0.02 | 1.55 | 1.21 | 1.36 | 0.02 | 0.03 | 0.02 | 1.150 | 0.598 | 61.20 | 7.7 |
| 10.2 | 1.00 | 1.14 | 0.77 | -0.09 | -0.01 | 0.01 | 1.51 | 1.25 | 1.37 | 0.02 | -0.01 | 0.02 | 1.153 | 0.598 | 61.77 | 7.8 |
| 10.3 | 1.04 | 1.12 | 0.73 | -0.08 | 0.00 | 0.02 | 1.49 | 1.31 | 1.34 | 0.00 | -0.01 | 0.05 | 1.151 | 0.601 | 62.70 | 7.8 |
| 10.4 | 1.04 | 1.07 | 0.75 | -0.07 | -0.01 | 0.00 | 1.51 | 1.28 | 1.25 | 0.01 | -0.01 | 0.06 | 1.140 | 0.591 | 62.31 | 7.6 |
| 10.5 | 1.01 | 1.10 | 0.84 | -0.08 | -0.02 | 0.02 | 1.50 | 1.21 | 1.20 | 0.03 | -0.02 | 0.06 | 1.144 | 0.570 | 60.65 | 7.1 |
| 10.6 | 1.02 | 1.17 | 0.95 | -0.13 | -0.03 | 0.04 | 1.46 | 1.20 | 1.23 | 0.04 | -0.03 | 0.09 | 1.165 | 0.557 | 59.80 | 6.8 |
| 10.7 | 1.05 | 1.23 | 0.99 | -0.17 | -0.05 | 0.00 | 1.46 | 1.24 | 1.33 | 0.00 | -0.06 | 0.13 | 1.187 | 0.566 | 61.38 | 7.0 |
| 10.8 | 1.03 | 1.26 | 0.97 | -0.16 | -0.03 | -0.03 | 1.45 | 1.27 | 1.39 | -0.05 | -0.11 | 0.14 | 1.191 | 0.576 | 63.10 | 7.3 |
| 10.9 | 1.05 | 1.28 | 0.91 | -0.14 | 0.02 | -0.08 | 1.42 | 1.34 | 1.45 | -0.08 | -0.12 | 0.14 | 1.195 | 0.588 | 64.94 | 7.5 |
| 11.0 | 1.10 | 1.25 | 0.82 | -0.13 | 0.07 | -0.10 | 1.41 | 1.39 | 1.44 | -0.12 | -0.12 | 0.10 | 1.187 | 0.596 | 66.44 | 7.8 |
| 11.5 | 1.16 | 1.21 | 0.90 | -0.02 | 0.05 | -0.15 | 1.49 | 1.39 | 1.25 | -0.09 | -0.02 | 0.01 | 1.192 | 0.577 | 67.29 | 7.3 |
| 12.0 | 1.01 | 1.10 | 0.92 | -0.04 | 0.01 | -0.07 | 1.56 | 1.37 | 1.22 | -0.08 | -0.02 | -0.05 | 1.166 | 0.593 | 72.07 | 7.5 |
| 12.5 | 1.01 | 1.25 | 0.98 | 0.00 | 0.03 | 0.00 | 1.51 | 1.55 | 1.33 | -0.14 | -0.03 | 0.01 | 1.203 | 0.607 | 76.88 | 7.8 |
| 13.0 | 0.91 | 1.06 | 0.95 | 0.00 | 0.12 | -0.07 | 1.66 | 1.68 | 1.41 | -0.10 | -0.01 | 0.01 | 1.190 | 0.665 | 87.65 | 9.1 |
| 13.5 | 0.95 | 0.70 | 0.91 | 0.06 | 0.07 | -0.10 | 1.45 | 1.62 | 1.41 | -0.02 | 0.01 | -0.07 | 1.133 | 0.659 | 90.18 | 9.1 |
| 14.0 | 0.63 | 0.68 | 0.74 | 0.16 | -0.02 | -0.02 | 1.53 | 1.52 | 1.45 | -0.04 | 0.09 | -0.01 | 1.080 | 0.696 | 98.71 | 10.3 |
| 14.5 | 0.51 | 0.58 | 0.65 | 0.07 | 0.01 | -0.05 | 1.66 | 1.43 | 1.35 | -0.01 | 0.02 | 0.04 | 1.041 | 0.711 | 104.48 | 10.9 |
| 15.0 | 0.49 | 0.67 | 0.63 | 0.07 | 0.02 | -0.04 | 1.37 | 1.32 | 1.29 | -0.01 | 0.05 | 0.01 | 1.013 | 0.655 | 99.58 | 9.6 |
| 15.5 | 0.42 | 0.63 | 0.62 | 0.03 | -0.03 | -0.07 | 1.33 | 1.40 | 1.26 | 0.06 | 0.04 | 0.00 | 0.999 | 0.665 | 104.46 | 10.0 |
| 16.0 | 0.36 | 0.43 | 0.45 | 0.00 | -0.04 | -0.02 | 1.21 | 1.39 | 1.17 | 0.05 | -0.04 | -0.08 | 0.932 | 0.674 | 109.25 | 11.0 |
| 16.5 | 0.27 | 0.40 | 0.55 | 0.01 | 0.01 | -0.02 | 1.12 | 1.19 | 1.12 | 0.03 | -0.06 | -0.03 | 0.901 | 0.635 | 106.19 | 10.4 |
| 17.0 | 0.37 | 0.38 | 0.55 | -0.02 | 0.02 | -0.02 | 0.95 | 1.21 | 1.13 | 0.01 | 0.01 | -0.03 | 0.899 | 0.611 | 105.27 | 9.7 |
| 17.5 | 0.42 | 0.34 | 0.48 | -0.01 | 0.03 | -0.02 | 0.95 | 1.09 | 1.11 | -0.02 | 0.02 | -0.08 | 0.879 | 0.599 | 106.30 | 9.6 |
| 18.0 | 0.44 | 0.25 | 0.47 | -0.03 | 0.00 | 0.04 | 0.84 | 1.03 | 1.03 | -0.03 | 0.01 | -0.07 | 0.845 | 0.572 | 104.38 | 9.5 |
| 18.5 | 0.43 | 0.24 | 0.42 | 0.03 | 0.03 | 0.02 | 0.91 | 0.88 | 1.04 | -0.01 | 0.05 | -0.04 | 0.830 | 0.569 | 106.64 | 9.7 |
| 19.0 | 0.43 | 0.32 | 0.34 | 0.00 | -0.03 | 0.02 | 0.86 | 0.77 | 0.93 | 0.02 | 0.03 | -0.01 | 0.803 | 0.531 | 102.22 | 9.1 |
| 19.5 | 0.40 | 0.32 | 0.26 | 0.00 | -0.04 | 0.02 | 0.83 | 0.78 | 0.93 | -0.01 | 0.00 | 0.02 | 0.785 | 0.537 | 106.21 | 9.7 |
| 20.0 | 0.32 | 0.31 | 0.20 | -0.01 | -0.02 | 0.00 | 0.87 | 0.69 | 0.83 | 0.00 | -0.03 | -0.01 | 0.749 | 0.534 | 108.19 | 10.4 |
| 20.5 | 0.35 | 0.35 | 0.23 | -0.02 | 0.03 | 0.01 | 0.75 | 0.68 | 0.73 | 0.00 | 0.00 | 0.00 | 0.739 | 0.486 | 100.92 | 9.4 |
| 21.0 | 0.30 | 0.32 | 0.27 | 0.01 | -0.01 | 0.04 | 0.68 | 0.65 | 0.60 | 0.00 | -0.01 | 0.02 | 0.708 | 0.455 | 96.80 | 9.4 |
| 21.5 | 0.29 | 0.29 | 0.26 | 0.00 | -0.02 | -0.01 | 0.61 | 0.58 | 0.55 | -0.02 | -0.01 | 0.04 | 0.679 | 0.426 | 92.82 | 9.5 |
| 22.0 | 0.31 | 0.36 | 0.31 | 0.03 | 0.01 | -0.02 | 0.56 | 0.51 | 0.51 | -0.01 | -0.02 | 0.02 | 0.689 | 0.384 | 85.54 | 8.1 |
| 22.5 | 0.36 | 0.39 | 0.35 | 0.03 | 0.01 | -0.01 | 0.50 | 0.49 | 0.45 | 0.01 | -0.01 | 0.01 | 0.695 | 0.345 | 78.68 | 7.1 |

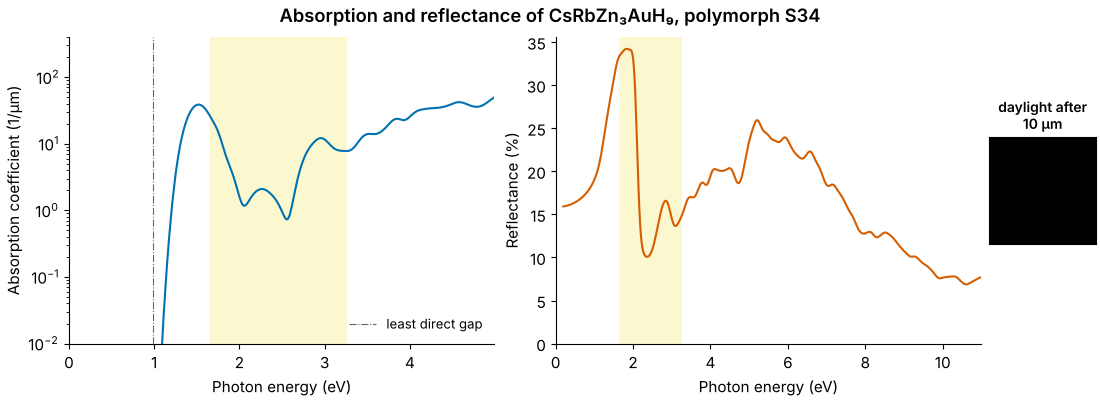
The absorption coefficient of the mean permittivity (left), and the reflectance face on as a mean over polarisations, smoothed by 0.05 eV (middle), moved up by 0.19 eV to HSE06's gap. Yellow marks the visible range. The square is the colour of daylight after 10 µm of the crystal, with no loss to reflection.

Daylight that has passed 10 µm of the crystal has the CIELAB coordinates L* 0, a* 0, b* 0, which is black. With no shift it has L* 0, a* 0, b* 0, which is black. Daylight and the eye are the CIE's standards, D65 and the observer of 1931.

These are the most prominent peaks of the mean ε₂ between bands below 11 eV, after smoothing by 0.1 eV. The shares are those of the transitions within 0.25 eV of each, by the shells on which they start and end.

| Energy (eV) | ε₂ | Largest shares |
| --- | --- | --- |
| 1.44 | 10.38 | Zn p → Zn p 10% |
| 2.94 | 1.51 | many pairs of shells |
| 5.20 | 5.21 | many pairs of shells |

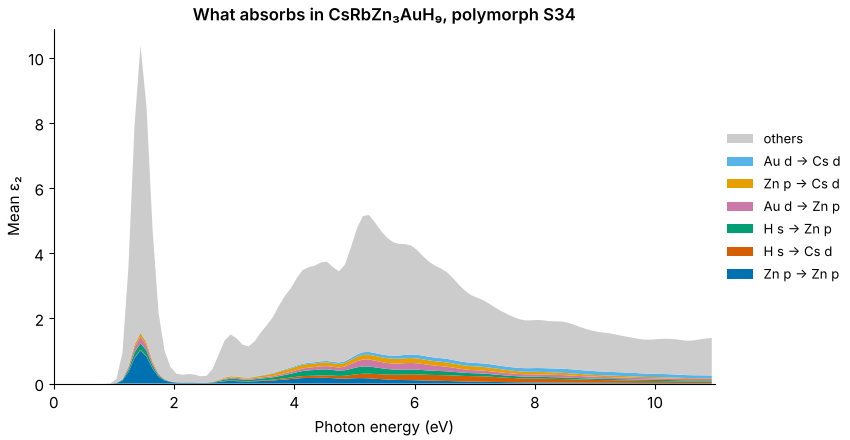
The mean ε₂, moved up by 0.19 eV to HSE06's gap, smoothed by 0.1 eV and split by the shells on which its transitions start and end. The shares are those at the coarser mesh's points, by the states' weights in the atoms' spheres.

#### Energy loss and films

A fast electron loses energy in proportion to −Im(1/ε), which peaks at a plasmon, where ε₁ passes through zero. A peak at which ε₁ stays far from zero comes from transitions between bands, and the main plasmon can lie above the range shown. Local fields, which are left out, move such peaks, and transitions above 30 eV count here only by their static part. The curve is highest near the end of its range, and isn't reliable there, since local fields can damp such a rise strongly and the calculated bands are running out.

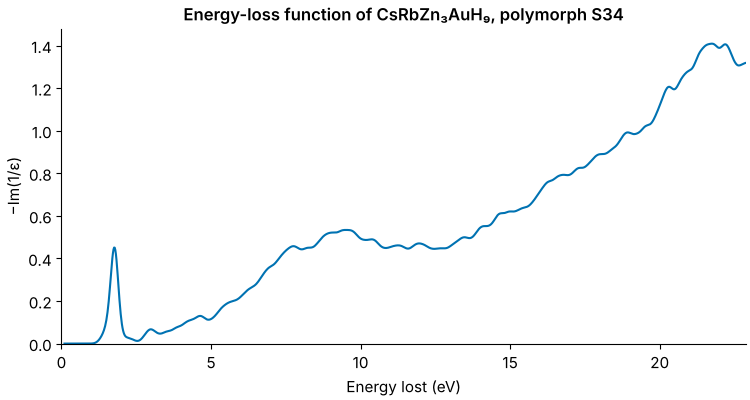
The loss function of the mean permittivity, as fast electrons would see it at small angles, moved up by 0.19 eV to HSE06's gap, smoothed by 0.1 eV.

| Peak (eV) | −Im(1/ε) | ε₁ there | ε₂ there |
| --- | --- | --- | --- |
| 1.76 | 0.45 | 0.13 | 1.36 |

A free-standing film of thickness d passes the share |(1 − r²) e^(iδ) / (1 − r² e^(2iδ))|² of the light, with r = (√ε − 1)/(√ε + 1) and δ = 2π √ε d/λ. The table gives it in %, for the mean permittivity.

| Wavelength (nm) | 50 nm | 200 nm | 1000 nm |
| --- | --- | --- | --- |
| 193 | 2.1 | 0.0 | 0.0 |
| 248 | 5.8 | 0.0 | 0.0 |
| 355 | 33.8 | 4.4 | 0.0 |
| 405 | 41.3 | 11.4 | 0.0 |
| 486 | 61.0 | 62.3 | 33.1 |
| 589 | 76.9 | 68.9 | 22.9 |
| 656 | 76.9 | 41.1 | 1.1 |
| 1064 | 44.0 | 61.5 | 53.0 |
| 1550 | 77.6 | 52.6 | 56.4 |
| 2500 | 91.4 | 52.3 | 97.7 |

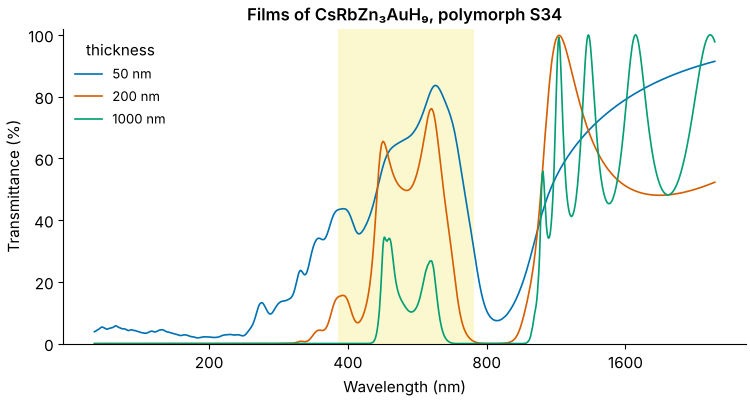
The transmittance of free-standing films of fine grains, with their interference fringes, moved up by 0.19 eV to HSE06's gap. Yellow marks the visible range.

#### Refractive index

Under the gap the principal indices are the roots of the tensor's eigenvalues, and the birefringence is the greatest less the least. The lattice's part, which lowers the index in the infrared, is left out.

| Wavelength (nm) | Least | Middle | Greatest | Mean | Birefringence |
| --- | --- | --- | --- | --- | --- |
| 1550 | 1.940 | 2.108 | 3.380 | 2.476 | 1.440 |
| 2500 | 1.931 | 2.095 | 3.122 | 2.383 | 1.192 |
| 5000 | 1.927 | 2.088 | 3.032 | 2.349 | 1.105 |

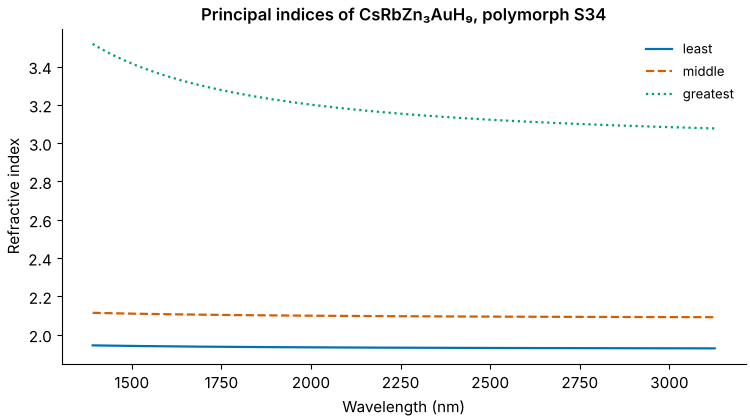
The three principal refractive indices where the crystal doesn't absorb by direct transitions, moved up by 0.19 eV to HSE06's gap. The lattice's part is left out.

Up to 0.74 eV the mean permittivity fits Sellmeier's form n² = 3.6758 + 2.0203 λ²/(λ² − 0.70975), with λ in µm, and misses by 1.4e-04 as a root mean square. From it come the group index, n − λ dn/dλ, and the dispersion of the group velocity, λ³/(2πc²) d²n/dλ². The lattice's part, which turns the dispersion negative in the infrared, is left out.

| Wavelength (nm) | Index | Group index | Dispersion (fs²/mm) |
| --- | --- | --- | --- |
| 2500 | 2.440 | 2.560 | 1835 |

#### As a solar absorber

A film of thickness d with a mirror behind it absorbs the share 1 − exp(−2αd) of each energy in the standard spectrum AM1.5G (ASTM G173, 1000 W/m²), which gives its short-circuit current J. Its dark current is taken as the emission of a perfect absorber with its gap of 0.9669 eV, without spin–orbit coupling, at 300 K: J₀ = 2πq (kT)³ (x² + 2x + 2) exp(−x)/(h³c²) = 2.31e-11 mA/cm², with q the electron's charge and x the gap over kT. So a weak edge lowers the current, and isn't allowed to raise the open-circuit voltage, V = kT ln(J/J₀ + 1)/q. The efficiency is the greatest power on the diode's curve, J × V × the fill factor, over the sunlight's. All the sunlight above the gap would give 50.1 mA/cm² and 31.3%, which is Shockley and Queisser's limit. Defects, reflection and transport are left out.

| Thickness (nm) | J (mA/cm²) | Share of the light above the gap (%) | V (V) | Fill factor | Efficiency (%) |
| --- | --- | --- | --- | --- | --- |
| 50 | 21.57 | 43 | 0.713 | 0.848 | 13.0 |
| 100 | 27.01 | 54 | 0.718 | 0.849 | 16.5 |
| 200 | 32.02 | 64 | 0.723 | 0.849 | 19.7 |
| 500 | 37.81 | 76 | 0.727 | 0.850 | 23.4 |
| 1000 | 40.74 | 81 | 0.729 | 0.850 | 25.2 |
| 2000 | 42.21 | 84 | 0.730 | 0.851 | 26.2 |
| 5000 | 43.21 | 86 | 0.731 | 0.851 | 26.8 |

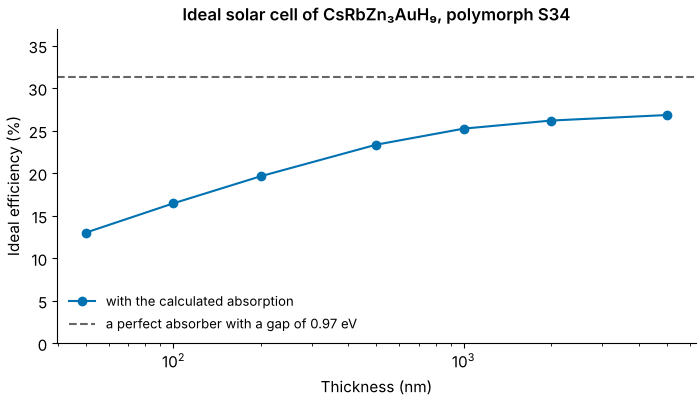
An ideal solar cell's efficiency against the film's thickness, with two passes of the light and a perfect absorber's dark current.

#### Error bars

Each value was found again from the coarser mesh's spectrum, and with the gap raised by its own error bar. Its error bar is the root of the sum of the two changes' squares. That covers the sampling of the Brillouin zone alone. The last column has each value with r²SCAN+rVV10's own gap, and so shows how much it hangs on the functional. Neither covers excitons, local fields or the lattice's motion.

|  | Finer mesh | Coarser mesh | Gap raised by its error bar | ± | With no shift |
| --- | --- | --- | --- | --- | --- |
| Mean electronic permittivity after the shift | 5.696 | 4.815 | 5.507 | 0.901 | 6.056 |
| Least principal permittivity | 3.707 | 3.702 | 3.658 | 0.049 | 3.791 |
| Greatest principal permittivity | 9.028 | 6.403 | 8.580 | 2.662 | 9.903 |
| Mean index at 1550 nm | 2.4762 | 2.2389 | 2.4116 | 0.2460 | – |
| Birefringence at 1550 nm without local fields | 1.4395 | 0.7363 | 1.2924 | 0.7184 | – |
| Energy at which absorption first reaches 1 per µm (eV) | 1.204 | 1.522 | 1.319 | 0.338 | 1.019 |
| Absorption 0.5 eV above the least direct gap (1/µm) | 37.87 | 0.43 | 40.95 | 37.56 | 33.04 |
| Absorption 1 eV above the least direct gap (1/µm) | 1.74 | 22.29 | 1.86 | 20.56 | 1.52 |
| Ideal solar efficiency of a 500 nm film (%) | 23.36 | 16.02 | 24.40 | 7.42 | 19.80 |
| Ideal solar efficiency of a 2 µm film (%) | 26.20 | 18.58 | 26.82 | 7.65 | 22.52 |
| Solar limit of a perfect absorber with the same gap (%) | 31.28 | 31.28 | 32.47 | 1.18 | 25.50 |
| Reflectance at 589 nm (%) | 22.95 | 34.60 | 34.62 | 16.48 | 10.15 |

The error bar of HSE06's gaps is the 0.1177 eV between its two meshes, and covers the mesh alone.

#### Limits

The shift rests on HSE06. Another hybrid can give another gap, which the error bars don't cover.

Local fields differ between the axes, so they can change the birefringence by far more than its error bar here. A self-consistent response to a field includes them, and this spectrum doesn't.

Gaussians at a few k-points give the absorption just above the edge as separate bumps, and what they spill under the least direct gap is cut from ε₂ but kept in ε₁. So the onset and any thin film's efficiency are rough.

```

mean index at 1550 nm: 2.488, not 2.476 (0.5% more)
local fields are still left out, and the other values, tables and pictures keep the first bands
wall time: 1238 s on 16 CPU cores (Intel(R) Xeon(R) Processor @ 2.80GHz)
```

Further known sources of error: the limited number of empty bands.

## Carrier masses of CsRbZn3AuH9 (S34)

The bands are VASP's, in r²SCAN, with a Hubbard U where the polymorph has one.

The values are those of state S34, which stands for the polymorph.

### The bands

The cell, in Å, is the one relaxed in r²SCAN+rVV10, with 30 atoms. Tensors below are in its Cartesian frame, directions in square brackets are the nearest short multiples of its vectors, within 8°, and k-points are fractions of its reciprocal vectors.

```
    7.0285    -0.0205    -0.0036
    0.3920     7.8087    -0.0458
    2.5165     0.4346     9.0015
```

The density was found in r²SCAN without spin–orbit coupling, in VASP, with plane waves to 500 eV on a 4×4×3 mesh. rVV10, which serves the forces, is left out.

VASP printed these iterations, with the energy, its change and the residuals:

```
       N       E                     dE             d eps       ncg     rms          rms(c)
DAV:   1    -0.305362769537E+03   -0.30536E+03   -0.28989E+00  9762   0.215E+01    0.491E+00
DAV:   2    -0.305319578453E+03    0.43191E-01   -0.38716E-01  9672   0.191E+01    0.656E+00
DAV:   3    -0.305328128163E+03   -0.85497E-02   -0.10815E-01  9234   0.292E+00    0.466E+00
DAV:   4    -0.305330663949E+03   -0.25358E-02   -0.31910E-02 11076   0.364E+00    0.266E+00
DAV:   5    -0.305329527988E+03    0.11360E-02   -0.23746E-02 10119   0.304E+00    0.362E+00
DAV:   6    -0.305330536138E+03   -0.10082E-02   -0.79191E-03 10743   0.114E+00    0.253E+00
DAV:   7    -0.305329444668E+03    0.10915E-02   -0.55205E-03  9516   0.174E+00    0.118E+00
DAV:   8    -0.305329320749E+03    0.12392E-03   -0.20232E-03  9195   0.117E+00    0.435E-01
DAV:   9    -0.305329353837E+03   -0.33088E-04   -0.86913E-04  9711   0.237E-01    0.217E-01
DAV:  10    -0.305329328534E+03    0.25303E-04   -0.89749E-05  5208   0.264E-01    0.686E-02
DAV:  11    -0.305329323323E+03    0.52113E-05   -0.21482E-04  5334   0.171E-01    0.403E-02
DAV:  12    -0.305329334603E+03   -0.11280E-04   -0.90974E-05  5271   0.871E-02    0.298E-02
DAV:  13    -0.305329338455E+03   -0.38521E-05   -0.17290E-05  3822   0.686E-02
   1 F= -.30532934E+03 E0= -.30532934E+03  d E =-.487717E-12
```

Transport needs the bands' slopes within a few kT of each edge, which a uniform mesh smooths over where a valley is narrow. So the levels were found on a 6×6×6 mesh, and its spacing was then halved, up to three times, wherever a band bends sharply near an edge. That gave 578 distinct k-points, 112 of them on the uniform mesh. 1 valence and 3 conduction bands come within 1.2 eV of the edges, and BoltzTraP2 fitted each by a Fourier series that reaches 200 Å in real space. The density, the levels and the fit took 3707 s on 60 CPUs (Intel Xeon).

These are the levels in eV that VASP returned at the 160 k-points that come nearest to either edge, with the nearest first. V1 is the highest valence level and C1 the lowest conduction level.

| k | V1 | C1 | C2 | C3 |
| --- | --- | --- | --- | --- |
| (0, 0.5, 0.5) | 2.0827 | 2.8855 | 3.5910 | 3.6636 |
| (0.417, 0.5, −0.417) | 2.0214 | 2.8601 | 3.3581 | 3.9150 |
| (0.458, 0.5, −0.458) | 2.0290 | 2.8602 | 3.3525 | 3.9380 |
| (0.042, 0.5, 0.5) | 2.0815 | 2.8852 | 3.5844 | 3.6770 |
| (0.5, 0.5, 0.5) | 2.0318 | 2.8604 | 3.3499 | 3.9463 |
| (0.5, 0.5, 0.458) | 2.0291 | 2.8607 | 3.3473 | 3.9434 |
| (0, 0.5, 0.458) | 2.0808 | 2.8860 | 3.5905 | 3.6678 |
| (0.417, 0.5, −0.458) | 2.0299 | 2.8610 | 3.3702 | 3.9305 |
| (0.458, 0.5, 0.5) | 2.0322 | 2.8610 | 3.3570 | 3.9454 |
| (0.042, 0.5, 0.458) | 2.0801 | 2.8866 | 3.5880 | 3.6894 |
| (0.5, 0.5, 0.417) | 2.0215 | 2.8617 | 3.3396 | 3.9348 |
| (0.458, 0.5, 0.458) | 2.0302 | 2.8625 | 3.3562 | 3.9472 |
| (0.042, 0.5, −0.458) | 2.0791 | 2.8849 | 3.5807 | 3.6718 |
| (0.417, 0.5, 0.5) | 2.0336 | 2.8628 | 3.3772 | 3.9421 |
| (0.375, 0.5, −0.458) | 2.0321 | 2.8629 | 3.3971 | 3.9196 |
| (0.333, 0.5, −0.417) | 2.0270 | 2.8636 | 3.4100 | 3.8834 |
| (0.417, 0.5, −0.333) | 1.9931 | 2.8636 | 3.3229 | 3.8755 |
| (0.083, 0.5, 0.5) | 2.0780 | 2.8844 | 3.5721 | 3.7084 |
| (0.458, 0.5, 0.417) | 2.0232 | 2.8646 | 3.3502 | 3.9430 |
| (0.083, 0.5, 0.458) | 2.0771 | 2.8865 | 3.5811 | 3.7267 |
| (0.417, 0.5, 0.458) | 2.0322 | 2.8653 | 3.3787 | 3.9488 |
| (0.333, 0.5, −0.458) | 2.0358 | 2.8655 | 3.4284 | 3.9033 |
| (0.375, 0.5, 0.5) | 2.0362 | 2.8655 | 3.4073 | 3.9350 |
| (0.333, 0.5, −0.333) | 1.9990 | 2.8658 | 3.3656 | 3.8442 |
| (0.292, 0.5, −0.375) | 2.0199 | 2.8664 | 3.4153 | 3.8397 |
| (0, 0.5, 0.417) | 2.0752 | 2.8876 | 3.5896 | 3.6797 |
| (0.292, 0.5, −0.417) | 2.0322 | 2.8666 | 3.4385 | 3.8590 |
| (0.042, 0.5, 0.417) | 2.0750 | 2.8889 | 3.5918 | 3.7082 |
| (0.083, 0.5, −0.458) | 2.0750 | 2.8832 | 3.5634 | 3.6962 |
| (0.5, 0.5, 0.333) | 1.9941 | 2.8681 | 3.3118 | 3.9021 |
| (0.417, 0.5, 0.417) | 2.0258 | 2.8685 | 3.3744 | 3.9498 |
| (0.333, 0.5, 0.5) | 2.0401 | 2.8686 | 3.4424 | 3.9221 |
| (0.292, 0.5, −0.458) | 2.0409 | 2.8687 | 3.4596 | 3.8798 |
| (0.375, 0.5, 0.458) | 2.0353 | 2.8688 | 3.4117 | 3.9467 |
| (0.042, 0.5, −0.417) | 2.0729 | 2.8856 | 3.5765 | 3.6746 |
| (0.125, 0.5, 0.5) | 2.0727 | 2.8829 | 3.5598 | 3.7484 |
| (0.083, 0.5, 0.417) | 2.0723 | 2.8896 | 3.5900 | 3.7502 |
| (0.125, 0.5, 0.458) | 2.0721 | 2.8857 | 3.5735 | 3.7709 |
| (0.25, 0.5, −0.375) | 2.0269 | 2.8699 | 3.4417 | 3.8107 |
| (0.25, 0.5, −0.417) | 2.0389 | 2.8701 | 3.4649 | 3.8282 |
| (0.292, 0.5, 0.5) | 2.0453 | 2.8720 | 3.4771 | 3.9013 |
| (0.25, 0.5, −0.458) | 2.0474 | 2.8721 | 3.4871 | 3.8488 |
| (0.25, 0.5, −0.333) | 2.0123 | 2.8723 | 3.4193 | 3.7968 |
| (0.333, 0.5, 0.458) | 2.0396 | 2.8725 | 3.4506 | 3.9386 |
| (0.125, 0.5, −0.458) | 2.0692 | 2.8810 | 3.5459 | 3.7311 |
| (0.417, 0.5, 0.375) | 2.0149 | 2.8726 | 3.3649 | 3.9444 |
| (0.375, 0.5, 0.417) | 2.0295 | 2.8728 | 3.4099 | 3.9533 |
| (0.083, 0.5, −0.417) | 2.0684 | 2.8832 | 3.5551 | 3.6909 |
| (0.208, 0.5, −0.417) | 2.0465 | 2.8736 | 3.4885 | 3.7925 |
| (0.208, 0.5, −0.375) | 2.0349 | 2.8737 | 3.4674 | 3.7780 |
| (0.125, 0.5, 0.417) | 2.0676 | 2.8895 | 3.5862 | 3.7974 |
| (0.042, 0.5, 0.375) | 2.0665 | 2.8926 | 3.5957 | 3.7327 |
| (0.25, 0.5, 0.5) | 2.0517 | 2.8753 | 3.5070 | 3.8717 |
| (0.208, 0.5, −0.458) | 2.0546 | 2.8753 | 3.5098 | 3.8115 |
| (0, 0.5, 0.375) | 2.0664 | 2.8906 | 3.5885 | 3.6988 |
| (0.167, 0.5, 0.5) | 2.0660 | 2.8809 | 3.5467 | 3.7918 |
| (0.167, 0.5, 0.458) | 2.0657 | 2.8843 | 3.5635 | 3.8167 |
| (0.292, 0.5, 0.458) | 2.0451 | 2.8761 | 3.4894 | 3.9220 |
| (0.167, 0.5, −0.417) | 2.0544 | 2.8771 | 3.5105 | 3.7551 |
| (0.333, 0.5, 0.417) | 2.0343 | 2.8771 | 3.4522 | 3.9513 |
| (0.167, 0.5, −0.375) | 2.0434 | 2.8776 | 3.4931 | 3.7448 |
| (0.083, 0.5, 0.375) | 2.0641 | 2.8939 | 3.5982 | 3.7781 |
| (0.375, 0.5, 0.375) | 2.0192 | 2.8778 | 3.4022 | 3.9539 |
| (0.417, 0.5, −0.25) | 1.9571 | 2.8780 | 3.2819 | 3.8307 |
| (0.042, 0.5, −0.375) | 2.0636 | 2.8879 | 3.5720 | 3.6854 |
| (0.417, 0.5, 0.333) | 2.0004 | 2.8782 | 3.3508 | 3.9326 |
| (0.208, 0.5, 0.5) | 2.0588 | 2.8783 | 3.5300 | 3.8342 |
| (0.167, 0.5, −0.458) | 2.0622 | 2.8784 | 3.5287 | 3.7710 |
| (0.25, 0.5, 0.458) | 2.0516 | 2.8794 | 3.5227 | 3.8956 |
| (0.125, 0.5, −0.417) | 2.0620 | 2.8803 | 3.5324 | 3.7198 |
| (0.333, 0.5, −0.25) | 1.9644 | 2.8798 | 3.3221 | 3.8103 |
| (0.167, 0.5, −0.333) | 2.0299 | 2.8804 | 3.4773 | 3.7405 |
| (0.167, 0.5, 0.417) | 2.0613 | 2.8886 | 3.5777 | 3.8445 |
| (0.292, 0.5, 0.417) | 2.0401 | 2.8810 | 3.4952 | 3.9406 |
| (0.125, 0.5, −0.375) | 2.0515 | 2.8813 | 3.5197 | 3.7150 |
| (0.208, 0.5, 0.458) | 2.0587 | 2.8821 | 3.5474 | 3.8596 |
| (0.125, 0.5, 0.375) | 2.0594 | 2.8944 | 3.5967 | 3.8271 |
| (0.333, 0.5, 0.375) | 2.0245 | 2.8827 | 3.4472 | 3.9586 |
| (0.083, 0.5, −0.375) | 2.0585 | 2.8848 | 3.5470 | 3.6932 |
| (0.5, 0.5, 0.25) | 1.9579 | 2.8834 | 3.2742 | 3.8542 |
| (0.25, 0.5, 0.417) | 2.0469 | 2.8843 | 3.5328 | 3.9191 |
| (0.125, 0.5, −0.333) | 2.0386 | 2.8845 | 3.5083 | 3.7171 |
| (0.25, 0.5, −0.25) | 1.9797 | 2.8861 | 3.3815 | 3.7809 |
| (0.042, 0.5, 0.333) | 2.0553 | 2.8980 | 3.5993 | 3.7620 |
| (0, 0.5, 0.333) | 2.0549 | 2.8954 | 3.5878 | 3.7240 |
| (0.208, 0.5, 0.417) | 2.0542 | 2.8869 | 3.5607 | 3.8864 |
| (0.292, 0.5, 0.375) | 2.0310 | 2.8869 | 3.4940 | 3.9551 |
| (0.083, 0.5, −0.333) | 2.0462 | 2.8885 | 3.5397 | 3.7029 |
| (0.167, 0.5, 0.375) | 2.0531 | 2.8940 | 3.5880 | 3.8738 |
| (0.083, 0.5, 0.333) | 2.0530 | 2.8998 | 3.6049 | 3.8096 |
| (0.333, 0.5, 0.333) | 2.0112 | 2.8894 | 3.4360 | 3.9589 |
| (0.042, 0.5, −0.333) | 2.0518 | 2.8921 | 3.5679 | 3.7035 |
| (0.25, 0.5, 0.375) | 2.0382 | 2.8903 | 3.5362 | 3.9404 |
| (0.125, 0.5, −0.292) | 2.0242 | 2.8904 | 3.4989 | 3.7259 |
| (0.208, 0.5, 0.375) | 2.0457 | 2.8926 | 3.5683 | 3.9129 |
| (0.125, 0.5, 0.333) | 2.0482 | 2.9008 | 3.6040 | 3.8589 |
| (0.292, 0.5, 0.333) | 2.0182 | 2.8940 | 3.4859 | 3.9634 |
| (0.167, 0.5, −0.25) | 1.9996 | 2.8946 | 3.4535 | 3.7495 |
| (0.083, 0.5, −0.292) | 2.0323 | 2.8947 | 3.5338 | 3.7195 |
| (0.417, 0.5, 0.25) | 1.9652 | 2.8951 | 3.3135 | 3.8912 |
| (0.25, 0.5, 0.333) | 2.0260 | 2.8974 | 3.5323 | 3.9571 |
| (0.042, 0.5, −0.292) | 2.0383 | 2.8987 | 3.5646 | 3.7280 |
| (0.042, 0.5, 0.292) | 2.0422 | 2.9053 | 3.6021 | 3.7954 |
| (0.208, 0.5, 0.333) | 2.0340 | 2.8997 | 3.5693 | 3.9371 |
| (0.167, 0.5, 0.333) | 2.0417 | 2.9008 | 3.5932 | 3.9032 |
| (0, 0.5, 0.292) | 2.0417 | 2.9023 | 3.5875 | 3.7544 |
| (0.083, 0.5, 0.292) | 2.0398 | 2.9075 | 3.6091 | 3.8436 |
| (0.417, 0.5, −0.167) | 1.9235 | 2.9033 | 3.2463 | 3.7884 |
| (0.083, 0.5, −0.25) | 2.0178 | 2.9035 | 3.5298 | 3.7421 |
| (0.333, 0.5, −0.167) | 1.9327 | 2.9054 | 3.2901 | 3.7860 |
| (0.25, 0.5, 0.292) | 2.0112 | 2.9061 | 3.5216 | 3.9667 |
| (0.125, 0.5, 0.292) | 2.0348 | 2.9089 | 3.6069 | 3.8909 |
| (0.042, 0.5, −0.25) | 2.0241 | 2.9076 | 3.5628 | 3.7577 |
| (0.5, 0.5, 0.167) | 1.9230 | 2.9077 | 3.2375 | 3.8014 |
| (0.333, 0.5, 0.25) | 1.9780 | 2.9077 | 3.3994 | 3.9356 |
| (0.208, 0.5, 0.292) | 2.0198 | 2.9083 | 3.5635 | 3.9562 |
| (0.042, 0.458, −0.458) | 2.0330 | 2.9365 | 3.5835 | 3.6727 |
| (0.167, 0.5, 0.292) | 2.0279 | 2.9092 | 3.5923 | 3.9303 |
| (0, 0.458, −0.458) | 2.0321 | 2.9390 | 3.5853 | 3.6764 |
| (0.042, 0.458, 0.5) | 2.0318 | 2.9404 | 3.5921 | 3.6748 |
| (0.083, 0.458, −0.458) | 2.0315 | 2.9335 | 3.5723 | 3.6914 |
| (0.042, 0.458, −0.417) | 2.0308 | 2.9338 | 3.5745 | 3.6789 |
| (0.083, 0.458, 0.5) | 2.0306 | 2.9381 | 3.5851 | 3.7013 |
| (0, 0.458, 0.5) | 2.0305 | 2.9419 | 3.5905 | 3.6693 |
| (0, 0.5, 0.25) | 2.0276 | 2.9114 | 3.5878 | 3.7888 |
| (0.25, 0.5, −0.167) | 1.9500 | 2.9115 | 3.3594 | 3.7812 |
| (0, 0.458, −0.417) | 2.0302 | 2.9374 | 3.5800 | 3.6913 |
| (0.083, 0.458, −0.417) | 2.0289 | 2.9300 | 3.5599 | 3.6888 |
| (0.042, −0.458, 0.458) | 2.0288 | 2.9411 | 3.5774 | 3.7029 |
| (0.417, 0.458, 0.5) | 1.9847 | 2.9131 | 3.3939 | 3.9360 |
| (0.042, 0.5, 0.25) | 2.0280 | 2.9145 | 3.6039 | 3.8315 |
| (0.25, 0.458, −0.417) | 2.0041 | 2.9138 | 3.4891 | 3.8082 |
| (0.375, 0.458, 0.5) | 1.9893 | 2.9139 | 3.4308 | 3.9219 |
| (0.125, 0.458, −0.458) | 2.0277 | 2.9301 | 3.5593 | 3.7221 |
| (0.458, 0.458, 0.5) | 1.9810 | 2.9141 | 3.3651 | 3.9472 |
| (0.042, −0.458, 0.417) | 2.0272 | 2.9405 | 3.5773 | 3.7240 |
| (0.125, 0.458, 0.5) | 2.0272 | 2.9351 | 3.5769 | 3.7375 |
| (0.042, 0.458, 0.458) | 2.0271 | 2.9448 | 3.6003 | 3.6844 |
| (0.042, −0.458, 0.5) | 2.0268 | 2.9429 | 3.5775 | 3.6886 |
| (0.458, 0.458, 0.458) | 1.9766 | 2.9153 | 3.3603 | 3.9580 |
| (0.083, 0.458, 0.458) | 2.0263 | 2.9432 | 3.5981 | 3.7173 |
| (0.417, 0.458, 0.458) | 1.9807 | 2.9156 | 3.3916 | 3.9513 |
| (0.333, 0.458, 0.5) | 1.9950 | 2.9161 | 3.4704 | 3.9037 |
| (0.083, 0.5, 0.25) | 2.0255 | 2.9170 | 3.6103 | 3.8783 |
| (0.25, 0.5, 0.25) | 1.9951 | 2.9163 | 3.5052 | 3.9669 |
| (0, 0.458, 0.458) | 2.0254 | 2.9456 | 3.5950 | 3.6703 |
| (0.042, 0.458, −0.375) | 2.0252 | 2.9330 | 3.5657 | 3.6933 |
| (0.5, 0.458, 0.458) | 1.9735 | 2.9166 | 3.3420 | 3.9621 |
| (0.5, 0.458, 0.5) | 1.9784 | 2.9167 | 3.3484 | 3.9564 |
| (0, 0.458, −0.375) | 2.0249 | 2.9375 | 3.5750 | 3.7132 |
| (0.125, 0.458, −0.417) | 2.0247 | 2.9260 | 3.5424 | 3.7129 |
| (0.375, 0.458, 0.458) | 1.9856 | 2.9174 | 3.4322 | 3.9410 |
| (0.208, 0.458, −0.417) | 2.0117 | 2.9177 | 3.5083 | 3.7768 |
| (0.417, 0.458, 0.417) | 1.9726 | 2.9179 | 3.3834 | 3.9614 |
| (0.25, 0.458, −0.458) | 2.0082 | 2.9181 | 3.5139 | 3.8281 |
| (0.083, −0.458, 0.458) | 2.0234 | 2.9426 | 3.5665 | 3.7431 |
| (0.208, 0.5, 0.25) | 2.0042 | 2.9184 | 3.5513 | 3.9672 |
| (0.417, 0.5, 0.167) | 1.9302 | 2.9185 | 3.2730 | 3.8359 |
| (0.125, 0.458, 0.458) | 2.0232 | 2.9406 | 3.5945 | 3.7579 |
| (0.042, 0.5, −0.208) | 2.0101 | 2.9186 | 3.5628 | 3.7913 |

BoltzTraP2 returned 2.0807 eV for the valence band's top and 2.8610 eV for the conduction band's bottom. Their difference is a gap of 0.780 eV, against 0.774 eV in the run that relaxed the cell, which had rVV10 and other settings. A semilocal gap is too narrow, and a hybrid functional widens it by mixing in exact exchange. In separate runs in our DFT code, the dielectric-dependent hybrid of r²SCAN made this state's gap 0.617 eV wider than r²SCAN did, so for transport the two sides were moved that much further apart. That matters only for carriers that heat excites across it, and leaves the masses as they are.

A series can swing between its points, so 36 further k-points beside the edges were calculated and kept out of the fit:

| k | V1 calculated | V1 fitted | C1 calculated | C1 fitted |
| --- | --- | --- | --- | --- |
| (0.005, 0.488, 0.326) | 2.0452 | 2.0452 | 2.9045 | 2.9047 |
| (−0.026, 0.491, 0.352) | 2.0537 | 2.0537 | 2.8961 | 2.8962 |
| (−0.016, −0.468, 0.286) | 2.0211 | 2.0211 | 2.9250 | 2.9248 |
| (−0.068, −0.441, 0.371) | 1.9831 | 1.9833 | 2.9761 | 2.9759 |
| (0.005, 0.488, 0.493) | 2.0781 | 2.0780 | 2.8905 | 2.8906 |
| (−0.026, 0.491, −0.481) | 2.0796 | 2.0795 | 2.8882 | 2.8883 |
| (−0.016, −0.468, 0.453) | 2.0525 | 2.0524 | 2.9160 | 2.9162 |
| (−0.068, −0.441, −0.462) | 1.9816 | 1.9818 | 2.9939 | 2.9936 |
| (0.171, 0.488, 0.326) | 2.0337 | 2.0337 | 2.9061 | 2.9061 |
| (0.14, 0.491, 0.352) | 2.0485 | 2.0485 | 2.9004 | 2.9004 |
| (0.15, −0.468, 0.286) | 2.0026 | 2.0025 | 2.9441 | 2.9443 |
| (0.099, −0.441, 0.371) | 1.9700 | 1.9701 | 2.9959 | 2.9953 |
| (0.171, 0.488, 0.493) | 2.0634 | 2.0633 | 2.8842 | 2.8843 |
| (0.14, 0.491, −0.481) | 2.0688 | 2.0688 | 2.8823 | 2.8824 |
| (0.15, −0.468, 0.453) | 2.0335 | 2.0335 | 2.9212 | 2.9214 |
| (0.099, −0.441, −0.462) | 1.9652 | 1.9653 | 2.9952 | 2.9948 |
| (0.171, 0.488, −0.341) | 2.0334 | 2.0332 | 2.8793 | 2.8791 |
| (0.14, 0.491, −0.315) | 2.0314 | 2.0313 | 2.8842 | 2.8839 |
| (0.15, −0.468, −0.38) | 2.0054 | 2.0054 | 2.9207 | 2.9209 |
| (0.099, −0.441, −0.295) | 1.9176 | 1.9176 | 3.0120 | 3.0119 |
| (0.338, 0.488, 0.493) | 2.0375 | 2.0374 | 2.8711 | 2.8713 |
| (0.307, 0.491, −0.481) | 2.0417 | 2.0416 | 2.8696 | 2.8698 |
| (0.317, −0.468, 0.453) | 2.0059 | 2.0059 | 2.9146 | 2.9142 |
| (0.265, −0.441, −0.462) | 1.9332 | 1.9333 | 2.9876 | 2.9880 |
| (0.338, 0.488, −0.341) | 2.0027 | 2.0024 | 2.8662 | 2.8660 |
| (0.307, 0.491, −0.315) | 1.9975 | 1.9970 | 2.8692 | 2.8692 |
| (0.317, −0.468, −0.38) | 1.9758 | 1.9763 | 2.9047 | 2.9056 |
| (0.265, −0.441, −0.295) | 1.8805 | 1.8821 | 2.9886 | 2.9915 |
| (−0.495, 0.488, 0.326) | 1.9841 | 1.9843 | 2.8724 | 2.8733 |
| (0.474, 0.491, 0.352) | 1.9991 | 1.9988 | 2.8702 | 2.8710 |
| (0.484, −0.468, 0.286) | 1.9544 | 1.9549 | 2.9112 | 2.9140 |
| (0.432, −0.441, 0.371) | 1.9226 | 1.9233 | 2.9813 | 2.9840 |
| (−0.495, 0.488, 0.493) | 2.0269 | 2.0269 | 2.8653 | 2.8651 |
| (0.474, 0.491, −0.481) | 2.0293 | 2.0293 | 2.8625 | 2.8626 |
| (0.484, −0.468, 0.453) | 1.9986 | 1.9988 | 2.8961 | 2.8964 |
| (0.432, −0.441, −0.462) | 1.9230 | 1.9230 | 2.9728 | 2.9739 |

Over all the bands, weighted by how near each level is to its edge, the root mean square miss is 0.6 meV. The series doesn't overshoot the calculated edges.

### Valleys and band edges

A valley is a minimum of a band's distance from the gap. Minima with a barrier of under 15 meV between them count as one valley, which is placed at a point of symmetry if it holds one, and its depth is that of its lowest point. These lie within 0.3 eV of their edge. Copies are those that symmetry makes, less any that are joined in that way, and more copies or bands hold more carriers at the same energy.

| Carriers | k | Depth (eV) | Copies | Bands |
| --- | --- | --- | --- | --- |
| holes | (0, 0.5, 0.5) | 0.000 | 1 | 1 |
| electrons | (0.5, 0.5, 0.5) | 0.000 | 1 | 1 |

The highest valence band is 1.57 eV wide among the calculated points, and the lowest conduction band 0.75 eV.

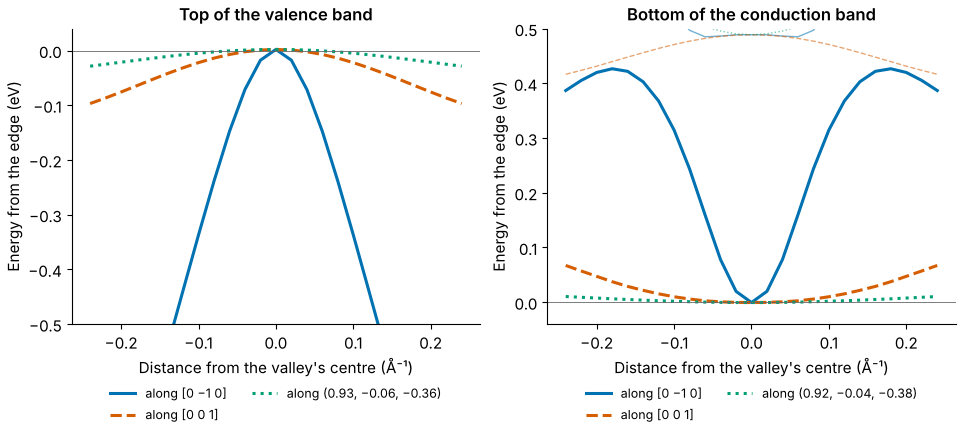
The interpolated bands of CsRbZn3AuH9 (S34) near each edge, in r²SCAN, along the three principal axes of that side's conductivity. Thick lines are the band at the edge, and thin ones any of the next three that come into view. The two panels have their own scales.

The band at the holes' edge, in eV from that edge, through k = (0, 0.5, 0.5):

| Distance (Å⁻¹) | Along [0 −1 0] | Along [0 0 1] | Along (0.93, −0.06, −0.36) |
| --- | --- | --- | --- |
| −0.24 | −1.0311 | −0.0969 | −0.0286 |
| −0.22 | −0.9363 | −0.0867 | −0.0250 |
| −0.20 | −0.8399 | −0.0758 | −0.0213 |
| −0.18 | −0.7419 | −0.0645 | −0.0178 |
| −0.16 | −0.6421 | −0.0531 | −0.0142 |
| −0.14 | −0.5409 | −0.0420 | −0.0108 |
| −0.12 | −0.4387 | −0.0316 | −0.0077 |
| −0.10 | −0.3371 | −0.0221 | −0.0049 |
| −0.08 | −0.2388 | −0.0139 | −0.0025 |
| −0.06 | −0.1479 | −0.0072 | −0.0006 |
| −0.04 | −0.0712 | −0.0022 | 0.0008 |
| −0.02 | −0.0177 | 0.0009 | 0.0017 |
| 0.00 | 0.0020 | 0.0020 | 0.0020 |
| 0.02 | −0.0177 | 0.0009 | 0.0017 |
| 0.04 | −0.0712 | −0.0022 | 0.0008 |
| 0.06 | −0.1479 | −0.0072 | −0.0006 |
| 0.08 | −0.2388 | −0.0139 | −0.0025 |
| 0.10 | −0.3371 | −0.0221 | −0.0049 |
| 0.12 | −0.4387 | −0.0316 | −0.0077 |
| 0.14 | −0.5409 | −0.0420 | −0.0108 |
| 0.16 | −0.6421 | −0.0531 | −0.0142 |
| 0.18 | −0.7419 | −0.0645 | −0.0178 |
| 0.20 | −0.8399 | −0.0758 | −0.0213 |
| 0.22 | −0.9363 | −0.0867 | −0.0250 |
| 0.24 | −1.0311 | −0.0969 | −0.0286 |

Its rise is its mean move away from the gap at ±0.04 Å⁻¹, and a parabola has m/mₑ = 3.81 eV Å² × k² over that rise. These masses are the fitted series' at this one point, and the next section's average over all the warm carriers.

| Along | Rise (meV) | Mass (mₑ) |
| --- | --- | --- |
| [0 −1 0] | 73.20 | 0.083 |
| [0 0 1] | 4.20 | 1.5 |
| (0.93, −0.06, −0.36) | 1.20 | 5.1 |

The band at the electrons' edge, in eV from that edge, through k = (0.5, 0.5, 0.5):

| Distance (Å⁻¹) | Along [0 −1 0] | Along [0 0 1] | Along (0.92, −0.04, −0.38) |
| --- | --- | --- | --- |
| −0.24 | 0.3869 | 0.0672 | 0.0104 |
| −0.22 | 0.4053 | 0.0571 | 0.0090 |
| −0.20 | 0.4199 | 0.0473 | 0.0076 |
| −0.18 | 0.4267 | 0.0375 | 0.0062 |
| −0.16 | 0.4220 | 0.0289 | 0.0050 |
| −0.14 | 0.4029 | 0.0217 | 0.0038 |
| −0.12 | 0.3678 | 0.0153 | 0.0027 |
| −0.10 | 0.3147 | 0.0100 | 0.0018 |
| −0.08 | 0.2436 | 0.0058 | 0.0009 |
| −0.06 | 0.1597 | 0.0026 | 0.0002 |
| −0.04 | 0.0779 | 0.0007 | −0.0003 |
| −0.02 | 0.0199 | −0.0003 | −0.0006 |
| 0.00 | −0.0006 | −0.0006 | −0.0006 |
| 0.02 | 0.0199 | −0.0003 | −0.0006 |
| 0.04 | 0.0779 | 0.0007 | −0.0003 |
| 0.06 | 0.1597 | 0.0026 | 0.0002 |
| 0.08 | 0.2436 | 0.0058 | 0.0009 |
| 0.10 | 0.3147 | 0.0100 | 0.0018 |
| 0.12 | 0.3678 | 0.0153 | 0.0027 |
| 0.14 | 0.4029 | 0.0217 | 0.0038 |
| 0.16 | 0.4220 | 0.0289 | 0.0050 |
| 0.18 | 0.4267 | 0.0375 | 0.0062 |
| 0.20 | 0.4199 | 0.0473 | 0.0076 |
| 0.22 | 0.4053 | 0.0571 | 0.0090 |
| 0.24 | 0.3869 | 0.0672 | 0.0104 |

Its rises and masses are found in the same way. A rise that is smaller than the fit's miss gives only a rough mass.

| Along | Rise (meV) | Mass (mₑ) |
| --- | --- | --- |
| [0 −1 0] | 78.50 | 0.078 |
| [0 0 1] | 1.30 | 4.7 |
| (0.92, −0.04, −0.38) | 0.30 | 20 |

### Effective masses

The mass that counts for conduction averages over every valley and band that the carriers occupy. With one time τ between collisions, σ = ne²τ/m, so the calculated σ/τ and n give the tensor 1/m without any knowledge of τ.

For holes at 300 K, BoltzTraP2 returned these densities and conductivities, with σ/τ in 10¹⁶ S/(m s):

| Fermi level into the band (eV) | Holes per cm³ | xx | xy | xz | yy | yz | zz |
| --- | --- | --- | --- | --- | --- | --- | --- |
| −0.200 | 1.24×10¹⁶ | 0.0071 | 0.0284 | 0.0055 | 0.4001 | 0.0105 | 0.0158 |
| −0.180 | 2.68×10¹⁶ | 0.0154 | 0.0617 | 0.0120 | 0.8673 | 0.0227 | 0.0343 |
| −0.160 | 5.80×10¹⁶ | 0.0335 | 0.1336 | 0.0260 | 1.8794 | 0.0492 | 0.0743 |
| −0.140 | 1.26×10¹⁷ | 0.0724 | 0.2893 | 0.0564 | 4.0706 | 0.1064 | 0.1608 |
| −0.120 | 2.72×10¹⁷ | 0.1567 | 0.6259 | 0.1219 | 8.8077 | 0.2302 | 0.3479 |
| −0.100 | 5.87×10¹⁷ | 0.3378 | 1.3511 | 0.2630 | 19.0174 | 0.4967 | 0.7509 |
| −0.080 | 1.26×10¹⁸ | 0.7243 | 2.9019 | 0.5645 | 40.8794 | 1.0660 | 1.6128 |
| −0.060 | 2.69×10¹⁸ | 1.5344 | 6.1703 | 1.1980 | 87.0633 | 2.2626 | 3.4292 |
| −0.040 | 5.64×10¹⁸ | 3.1734 | 12.8588 | 2.4868 | 182.0400 | 4.6975 | 7.1448 |
| −0.020 | 1.15×10¹⁹ | 6.2816 | 25.8281 | 4.9562 | 367.9750 | 9.3642 | 14.3413 |
| 0.000 | 2.21×10¹⁹ | 11.5938 | 48.9013 | 9.2482 | 704.4380 | 17.4759 | 27.0922 |
| +0.020 | 3.98×10¹⁹ | 19.5010 | 85.5189 | 15.7695 | 1252.7600 | 29.7845 | 47.0639 |
| +0.040 | 6.63×10¹⁹ | 29.6606 | 136.8620 | 24.2238 | 2049.1300 | 45.6476 | 74.0633 |

Between those rows, the 1.0×10¹⁷ holes per cm³ of a net doping of 10¹⁷ have this σ/τ, in the same unit:

```
    0.0577     0.2303     0.0449
    0.2303     3.2394     0.0847
    0.0449     0.0847     0.1280
```

Dividing by ne²/mₑ = 0.2818, also in that unit, gives 1/m in 1/mₑ:

```
    0.205     0.817     0.159
    0.817    11.496     0.301
    0.159     0.301     0.454
```

Its principal masses are 0.086 along [0 1 0], 2.0 along [0 0 1] and 11 along (0.93, −0.06, −0.36). The conductivity mass of grains side by side is their harmonic mean, 0.247 mₑ. The Fermi level lies 0.146 eV from the edge, inside the gap, where one parabolic band of free electrons would hold 8.87×10¹⁶ per cm³. The density-of-states mass is therefore (1.00×10¹⁷/8.87×10¹⁶)^(2/3) = 1.08 mₑ.

With four different tenths of the k-points left out of the fit, though never the two at the edges, the conductivity mass is 0.2471, 0.2469, 0.2471 and 0.2471. Its largest change, 3.1×10⁻⁴ mₑ, is taken as the error from the sampling.

For electrons at 300 K, BoltzTraP2 returned these densities and conductivities, with σ/τ in 10¹⁶ S/(m s):

| Fermi level into the band (eV) | Electrons per cm³ | xx | xy | xz | yy | yz | zz |
| --- | --- | --- | --- | --- | --- | --- | --- |
| −0.217 | 1.41×10¹⁶ | 0.0036 | 0.0215 | 0.0032 | 0.4922 | 0.0000 | 0.0092 |
| −0.197 | 3.05×10¹⁶ | 0.0079 | 0.0466 | 0.0070 | 1.0669 | 0.0000 | 0.0198 |
| −0.177 | 6.61×10¹⁶ | 0.0171 | 0.1009 | 0.0152 | 2.3122 | 0.0000 | 0.0430 |
| −0.157 | 1.43×10¹⁷ | 0.0371 | 0.2186 | 0.0329 | 5.0096 | 0.0000 | 0.0932 |
| −0.137 | 3.10×10¹⁷ | 0.0802 | 0.4734 | 0.0712 | 10.8469 | 0.0000 | 0.2017 |
| −0.117 | 6.70×10¹⁷ | 0.1734 | 1.0239 | 0.1538 | 23.4553 | 0.0000 | 0.4361 |
| −0.097 | 1.45×10¹⁸ | 0.3733 | 2.2091 | 0.3311 | 50.5779 | −0.0003 | 0.9400 |
| −0.077 | 3.10×10¹⁸ | 0.7975 | 4.7405 | 0.7074 | 108.4190 | −0.0020 | 2.0131 |
| −0.057 | 6.57×10¹⁸ | 1.6768 | 10.0602 | 1.4868 | 229.5690 | −0.0104 | 4.2543 |
| −0.037 | 1.36×10¹⁹ | 3.4173 | 20.8831 | 3.0271 | 474.4520 | −0.0488 | 8.7553 |
| −0.017 | 2.71×10¹⁹ | 6.5869 | 41.6334 | 5.8176 | 938.4490 | −0.2085 | 17.1603 |
| +0.003 | 5.04×10¹⁹ | 11.6555 | 77.7976 | 10.2073 | 1732.2200 | −0.7905 | 31.0729 |
| +0.023 | 8.61×10¹⁹ | 18.5249 | 133.2620 | 15.8702 | 2920.4400 | −2.5399 | 50.4339 |

Between those rows, the 1.0×10¹⁷ electrons per cm³ of a net doping of 10¹⁷ have this σ/τ, in the same unit:

```
    0.0259     0.1527     0.0230
    0.1527     3.5002     0.0000
    0.0230     0.0000     0.0651
```

Dividing by ne²/mₑ = 0.2818, also in that unit, gives 1/m in 1/mₑ:

```
    0.092     0.542     0.082
    0.542    12.421     0.000
    0.082     0.000     0.231
```

Its principal masses are 0.080 along [0 1 0], 3.8 along [0 0 1] and 29 along (0.92, −0.04, −0.38). The conductivity mass of grains side by side is their harmonic mean, 0.235 mₑ. The Fermi level lies 0.167 eV from the edge, inside the gap, where one parabolic band of free electrons would hold 3.99×10¹⁶ per cm³. The density-of-states mass is therefore (1.00×10¹⁷/3.99×10¹⁶)^(2/3) = 1.85 mₑ.

With four different tenths of the k-points left out of the fit, though never the two at the edges, the conductivity mass is 0.2360, 0.2362, 0.2357 and 0.2359. Its largest change, 7.8×10⁻⁴ mₑ, is taken as the error from the sampling. BoltzTraP2's four fits and sums, for both carriers, took 39 s on 4 CPUs (AMD EPYC).

Hotter carriers reach further from the edge, where a band is no longer a parabola and other valleys begin:

| Carriers | T (K) | Lightest | Middle | Heaviest | Conductivity mass | Density-of-states mass |
| --- | --- | --- | --- | --- | --- | --- |
| holes | 300 | 0.0865 | 2.00 | 10.8 | 0.247 | 1.08 |
| holes | 600 | 0.0976 | 3.04 | 17.4 | 0.282 | 1.13 |
| holes | 900 | 0.108 | 4.34 | 24.1 | 0.314 | 1.12 |
| electrons | 300 | 0.0804 | 3.78 | 29.1 | 0.235 | 1.85 |
| electrons | 600 | 0.0895 | 5.74 | over 30 | 0.264 | 1.62 |
| electrons | 900 | 0.103 | 7.82 | 19.8 | 0.302 | 1.48 |

### The undoped crystal

A band holds carriers as N = 2(m kT/2πħ²)^(3/2) levels at its edge would, with m the density-of-states mass above. Heat then excites nᵢ = √(N_c N_v) exp(−E_g/2kT) of each kind. The gap is 0.780 + 0.617 = 1.397 eV, with the correction from the dielectric-dependent hybrid of r²SCAN, and is kept at its value for atoms at rest. Hybrids differ in how much exact exchange they mix in, and so in the gap. In the calculation of this polymorph's optics, HSE06 widens it by 0.967 − 0.775 = 0.192 eV. That would multiply nᵢ at 300 K by exp((0.617 − 0.192) eV/2kT), which is about 3700, and shows how uncertain nᵢ is.

| T (K) | N_c (per cm³) | N_v (per cm³) | E_g/2kT | nᵢ (per cm³) | Fermi level above the valence top (eV) |
| --- | --- | --- | --- | --- | --- |
| 300 | 6.29×10¹⁹ | 2.83×10¹⁹ | 27.03 | 7.73×10⁷ | 0.688 |
| 600 | 1.46×10²⁰ | 8.56×10¹⁹ | 13.51 | 1.52×10¹⁴ | 0.685 |
| 900 | 2.35×10²⁰ | 1.54×10²⁰ | 9.01 | 2.33×10¹⁶ | 0.682 |

### The Hall effect

With one kind of carrier alone, a Hall measurement gives n/r in place of the carriers' density n. With one time between collisions, the factor r is 1 for a single parabolic band, and departs from it where bands are warped or where light and heavy carriers conduct together. The sums were taken on a mesh of 75×63×55. For each carrier, S is the sum of v²(−∂f/∂E) along an axis, in 1/mₑ, and A is that of the slopes times the band's curvature in the plane of two axes, in 1/mₑ². For a field along axis 3, r₃ = A₁₂/(S₁S₂), and likewise for the others. None is given where the carriers would have to move along an axis with a mass over 3, since they would hop. A time that changes with energy would raise r. The fit and these sums took 13 s on 16 CPUs (Intel Xeon @ 2.80GHz).

For holes, axes 1, 2 and 3 lie along [0 −1 0], [0 0 1] and (0.93, −0.06, −0.36).

| T (K) | Per cm³ | S₁ | S₂ | S₃ | A₂₃ | A₁₃ | A₁₂ | r₃ |
| --- | --- | --- | --- | --- | --- | --- | --- | --- |
| 300 | 10¹⁷ | 11.56 | 0.4988 | 0.09247 | 0.03550 | 1.044 | 5.879 | 1.02 |
| 300 | 10¹⁹ | 11.47 | 0.4879 | 0.08798 | 0.03133 | 0.9793 | 5.709 | 1.02 |
| 300 | 10²⁰ | 10.78 | 0.3969 | 0.06341 | 0.007970 | 0.6284 | 4.392 | 1.03 |
| 600 | 10¹⁷ | 10.25 | 0.3304 | 0.05789 | 0.008931 | 0.5738 | 3.619 | 1.07 |
| 600 | 10¹⁹ | 10.20 | 0.3240 | 0.05660 | 0.007950 | 0.5563 | 3.534 | 1.07 |
| 600 | 10²⁰ | 9.769 | 0.2695 | 0.04710 | 0.001505 | 0.4307 | 2.824 | 1.08 |
| 900 | 10¹⁷ | 9.290 | 0.2333 | 0.04189 | 0.002359 | 0.3798 | 2.419 | 1.13 |
| 900 | 10¹⁹ | 9.255 | 0.2294 | 0.04123 | 0.002022 | 0.3715 | 2.370 | 1.13 |
| 900 | 10²⁰ | 8.938 | 0.1959 | 0.03579 | −3.079×10⁻⁴ | 0.3051 | 1.954 | 1.14 |

### Limits

A mass's error bar is its largest change when a tenth of the k-points is left out of the fit. That covers the sampling alone, and not the functional or the model. Along (0.93, −0.06, −0.36) the holes' mass is over 3, so their motion that way would be by hopping, and band transport's values along it aren't to be believed. Along [0 0 1] and (0.92, −0.04, −0.38) the electrons' mass is over 3, so their motion that way would be by hopping, and band transport's values along it aren't to be believed. Spin–orbit coupling is left out of S34, though heavy elements make up much of a band edge in the run that relaxed the cell, so that side's mass is uncertain. No Boltzmann mobility is given. It would need the static permittivity and the elastic constants of this cell from DFT. Whether the crystal can be doped is a question for its defects.

## Thermoelectric transport in CsRbZn3AuH9 (S34)

The bands are VASP's, in r²SCAN, with a Hubbard U where the polymorph has one.

The values are those of state S34, which stands for the polymorph. The bands, and any rates of scattering, are those of the calculation of the carriers.

### From the bands alone

The Seebeck coefficient S is the mean entropy that a carrier takes with it, over its charge. It depends on how the time between collisions changes with energy, and not on its size, so with few carriers, all of one kind, the bands nearly settle it. Rigid bands are filled to each doping. Two simple models show how much it hangs on the scattering: one time for all carriers, and a rate in proportion to the density of states, as sound waves give. σ/τ is the conductivity for each second of that one time. A mean S is tr(σS)/tr σ, in which each direction counts by its conductivity, so off-diagonal terms can put it outside the three entries shown. The second model's rate can turn the sign of S, which is that model's doing and no prediction. Where heat excites about as many carriers as the doping gives, electrons and holes cancel in S, which then hangs on the gap and on the ratio of their times.

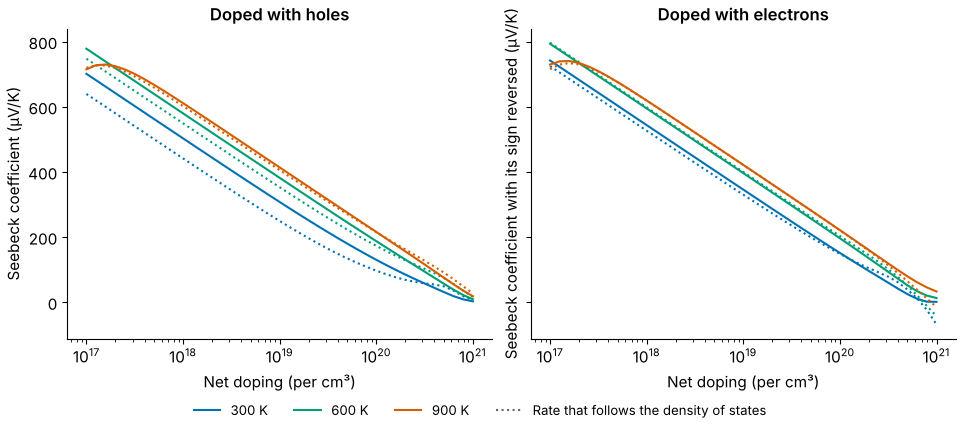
The Seebeck coefficient of CsRbZn3AuH9 (S34) from its bands alone, for grains side by side. Solid lines give every carrier the same time between collisions, and dotted ones a rate of scattering in proportion to the density of states.

With holes, BoltzTraP2's sums give the following, with S in μV/K:

| T (K) | Net doping per cm³ | Fermi level into the band (eV) | S xx | S yy | S zz | Mean S | Mean S in the second model | σ/τ (S/(m s)) |
| --- | --- | --- | --- | --- | --- | --- | --- | --- |
| 300 | 10¹⁷ | −0.146 | +649 | +708 | +686 | +701 | +639 | 1.14×10¹⁶ |
| 300 | 3×10¹⁷ | −0.117 | +555 | +613 | +591 | +607 | +545 | 3.42×10¹⁶ |
| 300 | 10¹⁸ | −0.086 | +451 | +510 | +488 | +503 | +442 | 1.14×10¹⁷ |
| 300 | 3×10¹⁸ | −0.057 | +358 | +416 | +394 | +409 | +349 | 3.42×10¹⁷ |
| 300 | 10¹⁹ | −0.024 | +257 | +314 | +291 | +308 | +250 | 1.13×10¹⁸ |
| 300 | 3×10¹⁹ | +0.010 | +169 | +226 | +200 | +219 | +168 | 3.34×10¹⁸ |
| 300 | 10²⁰ | +0.059 | +90 | +136 | +100 | +130 | +97 | 1.06×10¹⁹ |
| 300 | 3×10²⁰ | +0.133 | +20 | +66 | +4 | +61 | +59 | 2.78×10¹⁹ |
| 300 | 10²¹ | +0.391 | −14 | +4 | −18 | +3 | +7 | 5.68×10¹⁹ |
| 600 | 10¹⁷ | −0.349 | +724 | +785 | +734 | +778 | +748 | 9.99×10¹⁵ |
| 600 | 3×10¹⁷ | −0.292 | +630 | +691 | +640 | +684 | +653 | 3.00×10¹⁶ |
| 600 | 10¹⁸ | −0.230 | +526 | +587 | +536 | +580 | +549 | 9.98×10¹⁶ |
| 600 | 3×10¹⁸ | −0.173 | +431 | +492 | +441 | +485 | +455 | 2.99×10¹⁷ |
| 600 | 10¹⁹ | −0.109 | +328 | +389 | +337 | +382 | +353 | 9.94×10¹⁷ |
| 600 | 3×10¹⁹ | −0.048 | +235 | +295 | +241 | +288 | +263 | 2.95×10¹⁸ |
| 600 | 10²⁰ | +0.028 | +134 | +195 | +134 | +188 | +173 | 9.47×10¹⁸ |
| 600 | 3×10²⁰ | +0.125 | +39 | +105 | +27 | +98 | +106 | 2.57×10¹⁹ |
| 600 | 10²¹ | +0.394 | −30 | +12 | −40 | +9 | +17 | 5.58×10¹⁹ |
| 900 | 10¹⁷ | −0.565 | +641 | +713 | +704 | +715 | +720 | 9.93×10¹⁵ |
| 900 | 3×10¹⁷ | −0.483 | +647 | +710 | +654 | +704 | +697 | 2.73×10¹⁶ |
| 900 | 10¹⁸ | −0.390 | +555 | +618 | +556 | +611 | +602 | 8.99×10¹⁶ |
| 900 | 3×10¹⁸ | −0.305 | +462 | +524 | +462 | +518 | +509 | 2.69×10¹⁷ |
| 900 | 10¹⁹ | −0.210 | +358 | +421 | +358 | +414 | +406 | 8.95×10¹⁷ |
| 900 | 3×10¹⁹ | −0.121 | +263 | +326 | +262 | +320 | +313 | 2.66×10¹⁸ |
| 900 | 10²⁰ | −0.015 | +158 | +223 | +154 | +216 | +215 | 8.61×10¹⁸ |
| 900 | 3×10²⁰ | +0.109 | +58 | +127 | +46 | +121 | +132 | 2.37×10¹⁹ |
| 900 | 10²¹ | +0.397 | −36 | +23 | −45 | +19 | +27 | 5.39×10¹⁹ |

With four different tenths of the k-points left out of the fit, the mean S at 300 K and 10¹⁹ holes per cm³ is +308.0, +307.7, +308.0 and +307.9.

With electrons, BoltzTraP2's sums give the following, with S in μV/K:

| T (K) | Net doping per cm³ | Fermi level into the band (eV) | S xx | S yy | S zz | Mean S | Mean S in the second model | σ/τ (S/(m s)) |
| --- | --- | --- | --- | --- | --- | --- | --- | --- |
| 300 | 10¹⁷ | −0.167 | −693 | −735 | −734 | −742 | −725 | 1.20×10¹⁶ |
| 300 | 3×10¹⁷ | −0.138 | −598 | −641 | −639 | −648 | −630 | 3.59×10¹⁶ |
| 300 | 10¹⁸ | −0.107 | −495 | −537 | −535 | −544 | −527 | 1.20×10¹⁷ |
| 300 | 3×10¹⁸ | −0.078 | −400 | −442 | −441 | −449 | −433 | 3.59×10¹⁷ |
| 300 | 10¹⁹ | −0.046 | −297 | −339 | −336 | −346 | −330 | 1.19×10¹⁸ |
| 300 | 3×10¹⁹ | −0.014 | −205 | −245 | −239 | −252 | −240 | 3.55×10¹⁸ |
| 300 | 10²⁰ | +0.029 | −112 | −144 | −125 | −152 | −149 | 1.15×10¹⁹ |
| 300 | 3×10²⁰ | +0.096 | −52 | −55 | −7 | −64 | −82 | 3.15×10¹⁹ |
| 300 | 10²¹ | +0.316 | −204 | +5 | −113 | −1 | +68 | 5.35×10¹⁹ |
| 600 | 10¹⁷ | −0.377 | −860 | −786 | −759 | −793 | −797 | 1.07×10¹⁶ |
| 600 | 3×10¹⁷ | −0.320 | −768 | −691 | −664 | −699 | −702 | 3.21×10¹⁶ |
| 600 | 10¹⁸ | −0.258 | −665 | −587 | −560 | −595 | −598 | 1.07×10¹⁷ |
| 600 | 3×10¹⁸ | −0.201 | −571 | −493 | −465 | −500 | −504 | 3.20×10¹⁷ |
| 600 | 10¹⁹ | −0.137 | −470 | −389 | −361 | −397 | −400 | 1.07×10¹⁸ |
| 600 | 3×10¹⁹ | −0.077 | −383 | −294 | −265 | −301 | −306 | 3.17×10¹⁸ |
| 600 | 10²⁰ | −0.004 | −307 | −189 | −155 | −197 | −204 | 1.03×10¹⁹ |
| 600 | 3×10²⁰ | +0.089 | −301 | −91 | −52 | −98 | −107 | 2.82×10¹⁹ |
| 600 | 10²¹ | +0.290 | −217 | −5 | −107 | −13 | +42 | 5.25×10¹⁹ |
| 900 | 10¹⁷ | −0.598 | −949 | −730 | −635 | −730 | −715 | 1.03×10¹⁶ |
| 900 | 3×10¹⁷ | −0.516 | −931 | −709 | −675 | −713 | −711 | 2.83×10¹⁶ |
| 900 | 10¹⁸ | −0.423 | −837 | −614 | −590 | −619 | −619 | 9.32×10¹⁶ |
| 900 | 3×10¹⁸ | −0.338 | −744 | −521 | −497 | −526 | −525 | 2.79×10¹⁷ |
| 900 | 10¹⁹ | −0.243 | −641 | −417 | −393 | −422 | −422 | 9.28×10¹⁷ |
| 900 | 3×10¹⁹ | −0.155 | −549 | −322 | −298 | −327 | −327 | 2.76×10¹⁸ |
| 900 | 10²⁰ | −0.051 | −452 | −217 | −194 | −222 | −221 | 8.92×10¹⁸ |
| 900 | 3×10²⁰ | +0.066 | −366 | −119 | −108 | −124 | −119 | 2.41×10¹⁹ |
| 900 | 10²¹ | +0.265 | −208 | −24 | −111 | −33 | +15 | 4.88×10¹⁹ |

With four different tenths of the k-points left out of the fit, the mean S at 300 K and 10¹⁹ electrons per cm³ is −345.8, −345.4, −345.9 and −345.6.

### Limits

The error bar on a Seebeck coefficient from the bands alone is its largest change when a tenth of the k-points is left out of the fit. That covers the sampling alone, and not the functional or the model. Along (0.93, −0.06, −0.36) the holes' mass is over 3, so their motion that way would be by hopping, and band transport's values along it aren't to be believed. Along [0 0 1] and (0.92, −0.04, −0.38) the electrons' mass is over 3, so their motion that way would be by hopping, and band transport's values along it aren't to be believed. Spin–orbit coupling is left out of S34, though heavy elements make up much of a band edge in the run that relaxed the cell, so that side's mass is uncertain. No power factor is given. It would need the static permittivity and the elastic constants of this cell from DFT. The bands are taken as rigid, and as they are at 0 K. Whether the crystal can be doped so far, or survives these temperatures, isn't decided here.
